# Simulated properties of Np5Ge4F28, polymorph S59

The nominal charges in Np5Ge4F28 are Np +4, Ge +2 and F -1. A structure search gave the polymorphs and their orderings their names. PET-MAD and PET-OMat are open learned potentials, and are named wherever they're used. Our DFT code, like VASP, is a plane-wave DFT code. r²SCAN+EpsX is a hybrid whose share of exact exchange is set by the crystal's calculated ε∞. These logs supplement a report on the compound, whose other calculations supply the inputs that aren't derived here.

S59, an ordered state, as relaxed in r²SCAN+rVV10 with no U, in fractional coordinates:
P1; a 5.162, b 10.699, c 10.708, α 86.7, β 76.1, γ 76.1
Np 0.193 0.958 0.654
Np 0.853 0.348 0.950
Np 0.149 0.662 0.044
Np 0.806 0.052 0.340
Np 0.501 0.004 0.997
Ge 0.496 0.355 0.633
Ge 0.846 0.640 0.646
Ge 0.132 0.370 0.347
Ge 0.485 0.654 0.361
F 0.859 0.029 0.548
F 0.434 0.983 0.447
F 0.410 0.453 0.021
F 0.883 0.556 0.974
F 0.626 0.481 0.368
F 0.988 0.633 0.472
F 0.101 0.377 0.521
F 0.468 0.529 0.624
F 0.576 0.789 0.613
F 0.044 0.783 0.663
F 0.976 0.222 0.382
F 0.490 0.226 0.328
F 0.820 0.674 0.218
F 0.360 0.620 0.214
F 0.192 0.390 0.780
F 0.710 0.338 0.776
F 0.854 0.826 0.976
F 0.317 0.835 0.066
F 0.656 0.182 0.016
F 0.216 0.175 0.929
F 0.243 0.142 0.661
F 0.377 0.937 0.830
F 0.147 0.073 0.166
F 0.673 0.984 0.176
F 0.826 0.025 0.817
F 0.387 0.665 0.861
F 0.909 0.343 0.134
F 0.047 0.868 0.335
Np has 7 or 8 F at 2.05–2.31 Å; Ge has 3 F at 1.83–2.08 Å.
By those neighbours, the Np polyhedra share corners with one another and form a three-dimensional network; no two Ge share an anion. All the bonds between cations and anions together form a three-dimensional network.

A calculation below may use another cell or other axes, or relax the structure again.

## Magnetism of Np5Ge4F28, polymorph S59

These runs look for the magnetic ground state. They fix a Hubbard U, try several fillings of the open shells, and go on to compare spin orders where there are any to compare.

Starting structure, polymorph S59, as r²SCAN+rVV10 relaxed it
atoms  volume (Å³ an atom)
37     15.060

Our DFT code, linear response in r²SCAN+U, polymorph S59, in a first state, with U in = Np 4.0 eV, cell repeated 2×1×1
Crystal: 74 atoms, lattice volume = 1114.446 Å³
Np (atom 32 and its equivalents): n₀ = 3.5173, χ₀ = -0.1310 eV⁻¹, χ = -0.0915 eV⁻¹, U = 3.294 eV
Np (atom 33 and its equivalents): n₀ = 3.5176, χ₀ = -0.1311 eV⁻¹, χ = -0.0915 eV⁻¹, U = 3.301 eV
Np (atom 34 and its equivalents): n₀ = 3.5167, χ₀ = -0.1309 eV⁻¹, χ = -0.0915 eV⁻¹, U = 3.294 eV
Np (atom 35 and its equivalents): n₀ = 3.5177, χ₀ = -0.1311 eV⁻¹, χ = -0.0915 eV⁻¹, U = 3.301 eV
Np (atom 36 and its equivalents): n₀ = 3.4434, χ₀ = -0.1118 eV⁻¹, χ = -0.0836 eV⁻¹, U = 3.017 eV

Our DFT code, linear response in r²SCAN+U, polymorph S59, in the lowest state of the search below, with U in = Np 3.24 eV, cell repeated 2×1×1
Crystal: 74 atoms, lattice volume = 1114.446 Å³
Np (atom 32 and its equivalents): n₀ = 3.5472, χ₀ = -0.1420 eV⁻¹, χ = -0.0960 eV⁻¹, U = 3.369 eV
Np (atom 33 and its equivalents): n₀ = 3.5476, χ₀ = -0.1421 eV⁻¹, χ = -0.0961 eV⁻¹, U = 3.373 eV
Np (atom 34 and its equivalents): n₀ = 3.5467, χ₀ = -0.1419 eV⁻¹, χ = -0.0960 eV⁻¹, U = 3.368 eV
Np (atom 35 and its equivalents): n₀ = 3.5477, χ₀ = -0.1421 eV⁻¹, χ = -0.0961 eV⁻¹, U = 3.373 eV
Np (atom 36 and its equivalents): n₀ = 3.4786, χ₀ = -0.1214 eV⁻¹, χ = -0.0883 eV⁻¹, U = 3.093 eV

U by element, polymorph S59. The U used comes from the state before the last search, as the mean over that element's sites, and the last column is how far it moves when recalculated in that search's lowest state
element  U used (eV)  from             change (eV)
Np       3.24         linear response  0.08

Occupation-matrix control in r²SCAN+U, polymorph S59, Np with 3 electrons: 63 of 63 starts converged, and the lowest 48 end within 1 meV an ion of each other
above lowest (eV an ion)  gap (eV)  moments (μB)
0.0000                    2.03      Np |m| 2.48 to 2.64

Our DFT code, U-ramping in r²SCAN+U, polymorph S59 (some columns)
ramp step   1: up U = 0.0000 eV  F+E_penalty+E_count = -112788.31366122 eV  (n_scf = 72, accepted)
ramp step   2: up U = 0.2500 eV  F+E_penalty+E_count = -112787.90553969 eV  (n_scf = 23, accepted)
ramp step   3: up U = 0.5000 eV  F+E_penalty+E_count = -112787.50507260 eV  (n_scf = 24, accepted)
ramp step   4: up U = 1.0000 eV  F+E_penalty+E_count = -112786.72529111 eV  (n_scf = 31, accepted)
ramp step   5: up U = 1.5000 eV  F+E_penalty+E_count = -112785.97185696 eV  (n_scf = 32, accepted)
ramp step   6: up U = 2.2500 eV  F+E_penalty+E_count = -112784.88816368 eV  (n_scf = 37, accepted)
ramp step   7: up U = 3.0000 eV  F+E_penalty+E_count = -112783.85763472 eV  (n_scf = 38, accepted)
ramp step   8: up U = 3.2400 eV  F+E_penalty+E_count = -112783.53872617 eV  (n_scf = 29, accepted)

The routes to the ground state at that U, polymorph S59. Each is named for its start, which the run is free to leave. The fillings tried have the nominal charge's count of electrons, or one within an electron of it. Where none of them beat the state that the search began with, an element's lowest filling is that state's
route                          E (eV)         gap (eV)  moments (μB)
lowest of all                  -112783.57763  2.033     Np +2.48,+2.48,+2.48,+2.49,+2.64
each element's lowest filling  -112783.57763  2.034     Np +2.48,+2.48,+2.48,+2.49,+2.64
Our code's search              -112783.53872  2.124     Np +2.49,+2.49,+2.48,+2.49,+2.63
U-ramping                      -112783.53873  2.123     Np +2.49,+2.49,+2.48,+2.49,+2.63

Unlike fillings after relaxation of the cell and atoms in r²SCAN+U+D4, polymorph S59. The spin orders are calculated on filling 1
state      atoms  volume (Å³ an atom)  space group  E (eV)         gap (eV)  moments (μB)
filling 1  37     15.299               C2           -112786.12359  1.948     Np +2.50,+2.50,+2.50,+2.50,+2.65
filling 2  37     15.308               C2           -112786.12328  1.945     Np +2.50,+2.50,+2.50,+2.50,+2.65

The primitive cell to which the supercells and wavevectors below refer, and its spins, polymorph S59
a =  -5.1841  -0.0126  -0.0133  (Å; length 5.184)
b =   2.6178  -0.0097 -10.4166  (Å; length 10.740)
c =  -2.5620 -10.4823  -0.0212  (Å; length 10.791)
element  fractional position   moment (μB)
Np       0.8072 0.9581 0.3437  +2.50
Np       0.1412 0.3472 0.0507  +2.50
Np       0.8472 0.6628 0.9546  +2.50
Np       0.1948 0.0526 0.6619  +2.50
Np       0.4978 0.0050 0.0027  +2.65

The order that is called the lowest from here on, polymorph S59
uuuud in 100/010/001

The lowest order after its own relaxation in r²SCAN+U+D4, polymorph S59
state         atoms  volume (Å³ an atom)  space group  E (eV)         gap (eV)  moments (μB)
lowest order  37     15.299               C2           -112786.12511  1.967     Np +2.50,+2.50,+2.50,+2.50,-2.65



Our DFT code, the run with spin–orbit coupling, polymorph S59. Fully relativistic potentials give this energy a zero of its own.
r²SCAN+U gives a shell that isn't half full too little orbital moment, in an f shell by several times, so its orbital and total moments here are unreliable
Magnetization: |M| = 8.6105 μB,  M = (+8.6105, +0.0003, +0.0001) μB
E sigma→0 (E₀):  -112628.962820 eV
--- Hubbard shell moments (per corrected site; Tr N in electrons; μ in μ_B) ---
  shell 0 (Np): Tr N=3.5204  μ_S=(+2.8254, +0.0011, -0.0093)  μ_L=(-1.4489, -0.0088, +0.1061)  μ=(+1.3766, -0.0077, +0.0969)
  shell 1 (Np): Tr N=3.5196  μ_S=(+2.8262, +0.0095, +0.0012)  μ_L=(-1.4404, -0.1101, -0.0095)  μ=(+1.3858, -0.1007, -0.0083)
  shell 2 (Np): Tr N=3.5193  μ_S=(+2.8263, -0.0092, -0.0009)  μ_L=(-1.4421, +0.1076, +0.0090)  μ=(+1.3842, +0.0984, +0.0081)
  shell 3 (Np): Tr N=3.5206  μ_S=(+2.8256, -0.0012, +0.0093)  μ_L=(-1.4457, +0.0081, -0.1067)  μ=(+1.3799, +0.0069, -0.0975)
  shell 4 (Np): Tr N=3.4569  μ_S=(-2.8026, +0.0000, +0.0000)  μ_L=(+1.2363, -0.0023, +0.0002)  μ=(-1.5664, -0.0023, +0.0002)

Our DFT code, high-frequency dielectric tensor by linear response in HSE06, polymorph S59, and the hybrid's share of exact exchange
  2.713   -0.001    0.000
 -0.001    2.716    0.013
  0.000    0.013    2.709
3 / trace = 3 / 8.139 = 0.369

On the structure relaxed in r2SCAN+EpsX+D4, polymorph S59 (37 atoms, C2, 14.869 Å³ an atom). The gaps are between the points of a coarse k-mesh, and so are upper limits
method and order                E (eV)         gap (eV)  net moment (μB)  moments (μB)
r2SCAN+EpsX+D4, lowest order    -112730.07131  5.358     9.0              Np +2.56,+2.49,+2.49,+2.56,-2.64
r2SCAN+EpsX+D4, parallel spins  -112730.06936  5.292     15.0             Np +2.56,+2.49,+2.49,+2.56,+2.64
HSE06+D4, lowest order          -112673.99676  2.905     9.0              Np +2.53,+2.47,+2.47,+2.53,-2.61

The lowest order's own cell after that relaxation, and its moments over 0.3 μB, polymorph S59
a =  -5.3608  -0.0147  -0.0134  (Å; length 5.361)
b =   2.7065  -0.3946  -9.9855  (Å; length 10.353)
c =  -2.6531 -10.2944  -0.4089  (Å; length 10.639)
element  fractional position   moment (μB)
Np       0.8140 0.9580 0.3357  +2.56
Np       0.1168 0.3421 0.0648  +2.49
Np       0.8422 0.6684 0.9405  +2.49
Np       0.1940 0.0523 0.6700  +2.56
Np       0.4995 0.0052 0.0028  -2.64

### Limits

An order is the lowest only among the collinear ones that were tried, and on the one state of the open shells that they started from. Any temperature is for classical spins with fitted couplings. For an open f shell that isn't half filled, those leave out the shell's large anisotropy, and the temperature is no prediction.

## Charges and bonding of Np5Ge4F28 in polymorph S59

It is one ordered structure, in space group P1.

Bader's analysis divides space at the surfaces across which the electron density has no gradient, so that each nucleus has a basin. The basins were found in the density of all electrons, rebuilt from the projector-augmented waves, with the weights of Yu and Trinkle in critic2. The smooth valence density was then added up in them, since a grid can't resolve the cusps at the nuclei.

The cell has 37 atoms, and these vectors in Å, which fix the axes x, y and z and all fractional coordinates: a₁ = (5.1625, 0.0112, 0.0136); a₂ = (2.5488, 10.4007, 0.0096); a₃ = (2.5565, 0.0098, 10.3903). The density is that of r²SCAN+rVV10 in VASP at 600 eV, on a 4×2×2 mesh of k-points, and is tabulated on a grid of 80×160×160 points. A Hubbard U − J of 5.3 eV on the f shell of Np is added, as calculated in VASP for this composition, chosen within the range tried to match HSE06's gap, and the structure is kept as it was relaxed, without a U and with the relaxation's own spins. The spins are in the lowest collinear order that was found for a cell of 37 atoms, with opposed sublattices.

```
       N       E                     dE             d eps       ncg     rms          rms(c)
DAV:   1     0.745693617438E+04    0.74569E+04   -0.13744E+05 14076   0.359E+03
DAV:   2     0.198215758837E+04   -0.54748E+04   -0.49414E+04 11240   0.139E+03
DAV:   3    -0.118866079513E+03   -0.21010E+04   -0.18228E+04 14648   0.518E+02
DAV:   4    -0.685920595559E+03   -0.56705E+03   -0.52097E+03 15752   0.278E+02
DAV:   5    -0.744784905532E+03   -0.58864E+02   -0.57973E+02 17328   0.111E+02
DAV:   6    -0.748769880642E+03   -0.39850E+01   -0.39449E+01 18968   0.281E+01    0.405E+01
DAV:   7    -0.645769438098E+03    0.10300E+03   -0.23742E+01 13936   0.331E+01    0.398E+01
DAV:   8    -0.646971867336E+03   -0.12024E+01   -0.20771E+00 17672   0.581E+00    0.375E+01
DAV:   9    -0.654254796459E+03   -0.72829E+01   -0.14012E+01 18648   0.219E+01    0.263E+01
DAV:  10    -0.653800747394E+03    0.45405E+00   -0.35875E+01 19592   0.416E+01    0.190E+01
DAV:  11    -0.656274004859E+03   -0.24733E+01   -0.83129E+00 13640   0.115E+01    0.179E+01
DAV:  12    -0.659351554812E+03   -0.30775E+01   -0.12564E+00 17664   0.160E+01    0.125E+01
DAV:  13    -0.661187416086E+03   -0.18359E+01   -0.29373E+00 17272   0.147E+01    0.713E+00
DAV:  14    -0.661582771187E+03   -0.39536E+00   -0.10281E+00 15000   0.593E+00    0.614E+00
DAV:  15    -0.661721908270E+03   -0.13914E+00   -0.35619E-01 19064   0.641E+00    0.450E+00
DAV:  16    -0.661799539134E+03   -0.77631E-01   -0.21937E-01 17560   0.348E+00    0.350E+00
DAV:  17    -0.661757998044E+03    0.41541E-01   -0.12937E-01 17552   0.326E+00    0.298E+00
DAV:  18    -0.661831522346E+03   -0.73524E-01   -0.87437E-02 18448   0.259E+00    0.225E+00
DAV:  19    -0.661913788895E+03   -0.82267E-01   -0.75238E-02 18488   0.226E+00    0.171E+00
DAV:  20    -0.662000145781E+03   -0.86357E-01   -0.63874E-02 17616   0.154E+00    0.151E+00
DAV:  21    -0.662046889403E+03   -0.46744E-01   -0.29312E-02 16616   0.720E-01    0.144E+00
DAV:  22    -0.662045953742E+03    0.93566E-03   -0.95852E-03 14888   0.381E-01    0.145E+00
DAV:  23    -0.662053568073E+03   -0.76143E-02   -0.12999E-03 18272   0.140E-01    0.144E+00
DAV:  24    -0.662088478879E+03   -0.34911E-01   -0.61017E-04 18072   0.329E-01    0.145E+00
DAV:  25    -0.662355449738E+03   -0.26697E+00   -0.40094E-02 19360   0.255E+00    0.134E+00
DAV:  26    -0.662415484020E+03   -0.60034E-01   -0.32501E-02 17528   0.115E+00    0.121E+00
DAV:  27    -0.662378387780E+03    0.37096E-01   -0.96258E-03 16752   0.632E-01    0.126E+00
DAV:  28    -0.662470986002E+03   -0.92598E-01   -0.43122E-03 18976   0.872E-01    0.123E+00
DAV:  29    -0.662767952541E+03   -0.29697E+00   -0.48108E-02 19720   0.264E+00    0.122E+00
DAV:  30    -0.662901335489E+03   -0.13338E+00   -0.54070E-02 19096   0.167E+00    0.133E+00
DAV:  31    -0.662969617717E+03   -0.68282E-01   -0.16083E-02 17952   0.701E-01    0.134E+00
DAV:  32    -0.662970675654E+03   -0.10579E-02   -0.89086E-03 12928   0.351E-01    0.136E+00
DAV:  33    -0.662967637720E+03    0.30379E-02   -0.53431E-04 16920   0.996E-02    0.136E+00
DAV:  34    -0.662902610545E+03    0.65027E-01   -0.29516E-03 17968   0.636E-01    0.137E+00
DAV:  35    -0.663106159971E+03   -0.20355E+00   -0.24961E-02 18944   0.199E+00    0.135E+00
DAV:  36    -0.663596988063E+03   -0.49083E+00   -0.23210E-01 19736   0.558E+00    0.128E+00
DAV:  37    -0.663558903024E+03    0.38085E-01   -0.86212E-02 15728   0.150E+00    0.125E+00
DAV:  38    -0.663653683062E+03   -0.94780E-01   -0.17850E-02 17564   0.146E+00    0.118E+00
DAV:  39    -0.663778021097E+03   -0.12434E+00   -0.47128E-02 19728   0.186E+00    0.106E+00
DAV:  40    -0.663815668151E+03   -0.37647E-01   -0.30871E-02 18048   0.146E+00    0.103E+00
DAV:  41    -0.663862723895E+03   -0.47056E-01   -0.19883E-02 18448   0.953E-01    0.972E-01
DAV:  42    -0.663876570294E+03   -0.13846E-01   -0.10543E-02 15024   0.407E-01    0.964E-01
DAV:  43    -0.663933192846E+03   -0.56623E-01   -0.76838E-03 17792   0.105E+00    0.813E-01
DAV:  44    -0.663976096464E+03   -0.42904E-01   -0.15884E-02 17728   0.106E+00    0.659E-01
DAV:  45    -0.664004773869E+03   -0.28677E-01   -0.10559E-02 18624   0.691E-01    0.614E-01
DAV:  46    -0.664013199480E+03   -0.84256E-02   -0.51898E-03 15992   0.390E-01    0.570E-01
DAV:  47    -0.664049020955E+03   -0.35821E-01   -0.11594E-02 18568   0.110E+00    0.408E-01
DAV:  48    -0.664104318960E+03   -0.55298E-01   -0.33164E-02 18816   0.189E+00    0.274E-01
DAV:  49    -0.664109741880E+03   -0.54229E-02   -0.18207E-02 15328   0.585E-01    0.294E-01
DAV:  50    -0.664115512827E+03   -0.57709E-02   -0.34442E-03 16888   0.401E-01    0.296E-01
DAV:  51    -0.664107455823E+03    0.80570E-02   -0.24494E-03 16032   0.376E-01    0.316E-01
DAV:  52    -0.664115538429E+03   -0.80826E-02   -0.10026E-03 15328   0.394E-01    0.282E-01
DAV:  53    -0.664145729269E+03   -0.30191E-01   -0.13078E-02 18352   0.129E+00    0.237E-01
DAV:  54    -0.664148341458E+03   -0.26122E-02   -0.60812E-03 15592   0.326E-01    0.262E-01
DAV:  55    -0.664148687021E+03   -0.34556E-03   -0.13611E-03 13656   0.125E-01    0.274E-01
DAV:  56    -0.664152178840E+03   -0.34918E-02   -0.24079E-04 14144   0.169E-01    0.269E-01
DAV:  57    -0.664183477864E+03   -0.31299E-01   -0.22445E-02 18540   0.170E+00    0.295E-01
DAV:  58    -0.664186302247E+03   -0.28244E-02   -0.91010E-03 13992   0.291E-01    0.298E-01
DAV:  59    -0.664185305989E+03    0.99626E-03   -0.79550E-04 12204   0.157E-01    0.301E-01
DAV:  60    -0.664185964899E+03   -0.65891E-03   -0.17663E-04 12544   0.779E-02    0.300E-01
DAV:  61    -0.664189239113E+03   -0.32742E-02   -0.23206E-04 13508   0.202E-01    0.283E-01
DAV:  62    -0.664197218350E+03   -0.79792E-02   -0.25255E-03 18128   0.546E-01    0.266E-01
DAV:  63    -0.664200482305E+03   -0.32640E-02   -0.23076E-03 16552   0.247E-01    0.262E-01
DAV:  64    -0.664204494817E+03   -0.40125E-02   -0.92442E-04 15472   0.323E-01    0.251E-01
DAV:  65    -0.664215034391E+03   -0.10540E-01   -0.53909E-03 18148   0.792E-01    0.215E-01
DAV:  66    -0.664219202752E+03   -0.41684E-02   -0.63188E-03 17024   0.389E-01    0.220E-01
DAV:  67    -0.664221350925E+03   -0.21482E-02   -0.23218E-03 12950   0.193E-01    0.214E-01
DAV:  68    -0.664222559186E+03   -0.12083E-02   -0.46755E-04 12064   0.102E-01    0.211E-01
DAV:  69    -0.664222716152E+03   -0.15697E-03   -0.23543E-04  9592   0.468E-02    0.211E-01
DAV:  70    -0.664222496504E+03    0.21965E-03   -0.31110E-05  8672   0.226E-02    0.213E-01
DAV:  71    -0.664224504195E+03   -0.20077E-02   -0.26356E-04 12888   0.196E-01    0.217E-01
DAV:  72    -0.664231514727E+03   -0.70105E-02   -0.23854E-03 17868   0.577E-01    0.173E-01
DAV:  73    -0.664235991532E+03   -0.44768E-02   -0.23504E-03 18728   0.441E-01    0.162E-01
DAV:  74    -0.664230743512E+03    0.52480E-02   -0.40265E-03 18952   0.795E-01    0.180E-01
DAV:  75    -0.664228535215E+03    0.22083E-02   -0.11911E-03 16960   0.171E-01    0.196E-01
DAV:  76    -0.664219078068E+03    0.94571E-02   -0.90814E-04 16002   0.359E-01    0.245E-01
DAV:  77    -0.664232236431E+03   -0.13158E-01   -0.22709E-03 18116   0.729E-01    0.147E-01
DAV:  78    -0.664230849823E+03    0.13866E-02   -0.37778E-04 13904   0.168E-01    0.151E-01
DAV:  79    -0.664231322259E+03   -0.47244E-03   -0.24275E-04 10736   0.683E-02    0.152E-01
DAV:  80    -0.664231305270E+03    0.16990E-04   -0.26371E-04 13880   0.212E-01    0.161E-01
DAV:  81    -0.664235501679E+03   -0.41964E-02   -0.14165E-03 17492   0.421E-01    0.174E-01
DAV:  82    -0.664245065371E+03   -0.95637E-02   -0.30201E-03 18392   0.591E-01    0.123E-01
DAV:  83    -0.664243065579E+03    0.19998E-02   -0.10907E-03 14864   0.236E-01    0.117E-01
DAV:  84    -0.664243173477E+03   -0.10790E-03   -0.21796E-04  9624   0.529E-02    0.119E-01
DAV:  85    -0.664243351355E+03   -0.17788E-03   -0.55866E-06  6552   0.228E-02    0.120E-01
DAV:  86    -0.664243786117E+03   -0.43476E-03   -0.21079E-05  8040   0.612E-02    0.118E-01
DAV:  87    -0.664248019764E+03   -0.42336E-02   -0.19244E-03 15680   0.485E-01    0.115E-01
DAV:  88    -0.664247151843E+03    0.86792E-03   -0.66336E-04 14004   0.136E-01    0.102E-01
DAV:  89    -0.664244562504E+03    0.25893E-02   -0.33588E-04 13044   0.219E-01    0.962E-02
DAV:  90    -0.664244485058E+03    0.77446E-04   -0.26508E-04  9064   0.516E-02    0.979E-02
DAV:  91    -0.664244638802E+03   -0.15374E-03   -0.11253E-05  6798   0.264E-02    0.987E-02
DAV:  92    -0.664242485852E+03    0.21529E-02   -0.22868E-04 12776   0.206E-01    0.931E-02
DAV:  93    -0.664242349352E+03    0.13650E-03   -0.25006E-04 16704   0.108E-01    0.101E-01
DAV:  94    -0.664242014972E+03    0.33438E-03   -0.97775E-05 11624   0.592E-02    0.110E-01
DAV:  95    -0.664241925140E+03    0.89832E-04   -0.44502E-05  8656   0.293E-02    0.108E-01
DAV:  96    -0.664241990539E+03   -0.65399E-04   -0.79016E-06  6424   0.229E-02    0.110E-01
DAV:  97    -0.664244325603E+03   -0.23351E-02   -0.31441E-04 12792   0.202E-01    0.106E-01
DAV:  98    -0.664243872833E+03    0.45277E-03   -0.10611E-04 10992   0.574E-02    0.105E-01
DAV:  99    -0.664245878085E+03   -0.20053E-02   -0.16481E-04 11232   0.164E-01    0.106E-01
DAV: 100    -0.664246007559E+03   -0.12947E-03   -0.11983E-04  9352   0.360E-02    0.105E-01
DAV: 101    -0.664244704584E+03    0.13030E-02   -0.42857E-05  8728   0.111E-01    0.113E-01
DAV: 102    -0.664244115902E+03    0.58868E-03   -0.92857E-05 10952   0.631E-02    0.117E-01
DAV: 103    -0.664243205558E+03    0.91034E-03   -0.49559E-05  9576   0.732E-02    0.121E-01
DAV: 104    -0.664244799980E+03   -0.15944E-02   -0.79140E-05  9880   0.133E-01    0.115E-01
DAV: 105    -0.664242603334E+03    0.21966E-02   -0.16100E-04 11632   0.174E-01    0.120E-01
DAV: 106    -0.664239920105E+03    0.26832E-02   -0.40868E-04 13236   0.207E-01    0.141E-01
DAV: 107    -0.664237509386E+03    0.24107E-02   -0.66028E-04 14624   0.188E-01    0.153E-01
DAV: 108    -0.664233666094E+03    0.38433E-02   -0.71854E-04 14638   0.286E-01    0.200E-01
DAV: 109    -0.664232884170E+03    0.78192E-03   -0.90674E-04 12070   0.996E-02    0.194E-01
DAV: 110    -0.664232110595E+03    0.77358E-03   -0.86975E-05  8824   0.581E-02    0.201E-01
DAV: 111    -0.664232422283E+03   -0.31169E-03   -0.10512E-04  7968   0.535E-02    0.197E-01
DAV: 112    -0.664231597412E+03    0.82487E-03   -0.28285E-05  8414   0.740E-02    0.217E-01
DAV: 113    -0.664231727669E+03   -0.13026E-03   -0.54249E-05  8050   0.326E-02    0.217E-01
DAV: 114    -0.664231435580E+03    0.29209E-03   -0.11291E-05  6428   0.431E-02    0.236E-01
DAV: 115    -0.664233118798E+03   -0.16832E-02   -0.89894E-05 11816   0.144E-01    0.259E-01
DAV: 116    -0.664237356600E+03   -0.42378E-02   -0.80290E-04 15680   0.353E-01    0.265E-01
DAV: 117    -0.664236932218E+03    0.42438E-03   -0.33914E-04 11568   0.881E-02    0.289E-01
DAV: 118    -0.664236088929E+03    0.84329E-03   -0.43690E-05 10388   0.800E-02    0.303E-01
DAV: 119    -0.664235967198E+03    0.12173E-03   -0.46906E-05  8104   0.267E-02    0.302E-01
DAV: 120    -0.664235574014E+03    0.39318E-03   -0.10948E-05  6584   0.383E-02    0.312E-01
DAV: 121    -0.664235580984E+03   -0.69697E-05   -0.21430E-05  7008   0.193E-02
   1 F= -.66423558E+03 E0= -.66423558E+03  d E =-.142909E-36  mag=     8.9982
```

This is critic2's table, with the atoms in order of atomic number. Volumes are in bohr³, each of 0.14818 Å³. The last column has the valence electrons in each basin, and the columns cp, ncp and mult, which label the sites, aren't used. Nor are Pop and Lap, the sums of the whole density and its Laplacian, which the cusps spoil.

```
* Integrated atomic properties
# Integrable properties 1 to 4
# Id   cp   ncp   Name  Z   mult     Volume            Pop             Lap          electrons
  1    1    1      F    9   --   9.97799092E+01  9.73555740E+00 -1.36528394E+00  7.76544300E+00
  2    2    2      F    9   --   9.95082185E+01  9.71575643E+00 -5.38129251E-01  7.76148520E+00
  3    3    3      F    9   --   9.95990074E+01  9.71749458E+00 -1.07765351E+01  7.76447143E+00
  4    4    4      F    9   --   9.94520446E+01  9.95482415E+00 -7.05242295E-01  7.76240349E+00
  5    5    5      F    9   --   9.65380471E+01  9.76119526E+00 -6.54633912E-01  7.75940512E+00
  6    6    6      F    9   --   9.62415065E+01  9.69444951E+00 -9.45301913E-01  7.75719407E+00
  7    7    7      F    9   --   9.69537877E+01  9.71251035E+00 -1.11425822E+00  7.76021499E+00
  8    8    8      F    9   --   9.64235826E+01  9.76268203E+00  4.43286509E-01  7.75773358E+00
  9    9    9      F    9   --   9.22307024E+01  9.85645672E+00  3.36759104E-01  7.76810612E+00
  10   10   10     F    9   --   1.00075867E+02  9.78474755E+00  3.65559723E+00  7.74753542E+00
  11   11   11     F    9   --   9.14825464E+01  9.77190228E+00 -1.34982157E-01  7.76283167E+00
  12   12   12     F    9   --   1.00364228E+02  9.71325007E+00 -1.69776357E-02  7.75096783E+00
  13   13   13     F    9   --   9.92062944E+01  9.75257463E+00 -7.27978414E-01  7.74657961E+00
  14   14   14     F    9   --   9.20351331E+01  9.74426728E+00  1.56455273E+00  7.76833378E+00
  15   15   15     F    9   --   9.12733836E+01  9.71418578E+00 -4.18052320E-01  7.76243786E+00
  16   16   16     F    9   --   1.00309688E+02  9.86310986E+00  5.38141435E-01  7.75208613E+00
  17   17   17     F    9   --   9.91107499E+01  9.76259017E+00 -5.95837747E-01  7.75767073E+00
  18   18   18     F    9   --   9.45546804E+01  9.69636488E+00  2.73347039E-01  7.75036833E+00
  19   19   19     F    9   --   9.79766925E+01  9.75923992E+00 -6.25258528E-01  7.75204614E+00
  20   20   20     F    9   --   9.55554722E+01  9.77039700E+00 -1.78284018E-02  7.75594307E+00
  21   21   21     F    9   --   1.06582205E+02  9.74371184E+00 -7.57021873E-01  7.70169023E+00
  22   22   22     F    9   --   9.57098508E+01  9.81190372E+00 -5.01496967E-01  7.75461779E+00
  23   23   23     F    9   --   9.50118848E+01  9.69286307E+00 -9.02859554E-02  7.75069092E+00
  24   24   24     F    9   --   9.86964424E+01  9.71262898E+00 -2.69654969E-01  7.75752651E+00
  25   25   25     F    9   --   9.78627545E+01  9.81752343E+00 -1.61757629E-01  7.75303418E+00
  26   26   26     F    9   --   1.06972187E+02  9.66822838E+00 -2.57779735E+00  7.70157794E+00
  27   27   27     F    9   --   1.06752678E+02  9.67617537E+00 -7.92753200E+00  7.70423566E+00
  28   28   28     F    9   --   1.07112926E+02  9.71819475E+00 -1.64389484E+00  7.70411251E+00
  29   29   29     Ge   32  --   1.18132739E+02  3.13115817E+01  1.23040900E+00  1.24412631E+01
  30   30   30     Ge   32  --   1.18053010E+02  2.92911707E+01  1.05783867E-01  1.24414159E+01
  31   31   31     Ge   32  --   1.17577015E+02  2.94261363E+01 -2.60191606E-01  1.24405585E+01
  32   32   32     Ge   32  --   1.18155483E+02  3.02685619E+01  1.68034188E+00  1.24413781E+01
  33   33   33     Np   93  --   1.08124666E+02  8.58902025E+01  1.90462120E-01  1.20612265E+01
  34   34   34     Np   93  --   1.08072957E+02  9.05651315E+01  9.49568410E+00  1.20603868E+01
  35   35   35     Np   93  --   1.08082601E+02  1.19345674E+02  9.43704556E+00  1.20603051E+01
  36   36   36     Np   93  --   1.08152145E+02  8.31014291E+01  2.95340035E+00  1.20608454E+01
  37   37   37     Np   93  --   1.02607525E+02  8.29435549E+01  9.21122084E-01  1.20018795E+01
------------------------------------------------------------------------------------------------
  Sum                            3.76033061E+03  8.55228228E+02 -3.18711724E-11  3.27000002E+02
```

critic2 took 7.3 s, reading the grids included, with 16 threads (AMD EPYC).

The basins hold 327.000 of the cell's 327 valence electrons, and fill 557.22 of its 557.22 Å³. An atom's charge is the valence count that the calculation gives it, less the electrons N in its basin. Its radius is that of a sphere of the basin's volume.

The moments are sums of VASP's spin density in soft-edged spheres round the atoms, as large as can be without overlapping (radii Np 0.93 Å). They miss the spin between the spheres, so they can lie below VASP's projected moments.

| Site | Atoms | Fractional position | Valence | N | Charge (e) | Volume (Å³) | Radius (Å) | Moment in a sphere (μB) |
| --- | --- | --- | --- | --- | --- | --- | --- | --- |
| Np1 | 1 | 0.152 0.654 0.042 | 15 | 12.061 | +2.939 | 16.02 | 1.56 | +2.46 |
| Np2 | 1 | 0.200 0.950 0.652 | 15 | 12.060 | +2.940 | 16.01 | 1.56 | +2.46 |
| Np3 | 1 | 0.811 0.044 0.338 | 15 | 12.060 | +2.940 | 16.02 | 1.56 | +2.46 |
| Np4 | 1 | 0.858 0.340 0.948 | 15 | 12.061 | +2.939 | 16.03 | 1.56 | +2.46 |
| Np5 | 1 | 0.505 0.997 0.996 | 15 | 12.002 | +2.998 | 15.20 | 1.54 | -2.46 |
| Ge1 | 1 | 0.851 0.633 0.645 | 14 | 12.441 | +1.559 | 17.51 | 1.61 | 0.00 |
| Ge2 | 1 | 0.486 0.646 0.360 | 14 | 12.441 | +1.559 | 17.49 | 1.61 | 0.00 |
| Ge3 | 1 | 0.502 0.347 0.630 | 14 | 12.441 | +1.559 | 17.42 | 1.61 | 0.00 |
| Ge4 | 1 | 0.139 0.361 0.346 | 14 | 12.441 | +1.559 | 17.51 | 1.61 | 0.00 |
| F1 | 1 | 0.888 0.548 0.971 | 7 | 7.765 | -0.765 | 14.79 | 1.52 | -0.01 |
| F2 | 1 | 0.417 0.447 0.017 | 7 | 7.761 | -0.761 | 14.75 | 1.52 | -0.01 |
| F3 | 1 | 0.864 0.021 0.547 | 7 | 7.764 | -0.764 | 14.76 | 1.52 | -0.01 |
| F4 | 1 | 0.439 0.974 0.444 | 7 | 7.762 | -0.762 | 14.74 | 1.52 | -0.01 |
| F5 | 1 | 0.106 0.368 0.519 | 7 | 7.759 | -0.759 | 14.31 | 1.51 | 0.00 |
| F6 | 1 | 0.621 0.472 0.367 | 7 | 7.757 | -0.757 | 14.26 | 1.50 | 0.00 |
| F7 | 1 | 0.478 0.521 0.623 | 7 | 7.760 | -0.760 | 14.37 | 1.51 | 0.00 |
| F8 | 1 | 0.997 0.624 0.471 | 7 | 7.758 | -0.758 | 14.29 | 1.51 | 0.00 |
| F9 | 1 | 0.365 0.613 0.211 | 7 | 7.768 | -0.768 | 13.67 | 1.48 | 0.00 |
| F10 | 1 | 0.827 0.663 0.217 | 7 | 7.747 | -0.747 | 14.83 | 1.52 | -0.01 |
| F11 | 1 | 0.198 0.382 0.778 | 7 | 7.763 | -0.763 | 13.56 | 1.48 | 0.00 |
| F12 | 1 | 0.716 0.328 0.774 | 7 | 7.751 | -0.751 | 14.87 | 1.53 | -0.01 |
| F13 | 1 | 0.495 0.218 0.326 | 7 | 7.747 | -0.747 | 14.70 | 1.52 | -0.01 |
| F14 | 1 | 0.980 0.214 0.380 | 7 | 7.768 | -0.768 | 13.64 | 1.48 | 0.00 |
| F15 | 1 | 0.582 0.780 0.610 | 7 | 7.762 | -0.762 | 13.53 | 1.48 | 0.00 |
| F16 | 1 | 0.048 0.776 0.662 | 7 | 7.752 | -0.752 | 14.86 | 1.53 | -0.01 |
| F17 | 1 | 0.680 0.976 0.174 | 7 | 7.758 | -0.758 | 14.69 | 1.52 | 0.00 |
| F18 | 1 | 0.152 0.066 0.165 | 7 | 7.750 | -0.750 | 14.01 | 1.50 | 0.00 |
| F19 | 1 | 0.839 0.016 0.818 | 7 | 7.752 | -0.752 | 14.52 | 1.51 | 0.00 |
| F20 | 1 | 0.391 0.929 0.825 | 7 | 7.756 | -0.756 | 14.16 | 1.50 | 0.00 |
| F21 | 1 | 0.386 0.661 0.858 | 7 | 7.702 | -0.702 | 15.79 | 1.56 | -0.02 |
| F22 | 1 | 0.314 0.830 0.063 | 7 | 7.755 | -0.755 | 14.18 | 1.50 | 0.00 |
| F23 | 1 | 0.220 0.166 0.927 | 7 | 7.751 | -0.751 | 14.08 | 1.50 | 0.00 |
| F24 | 1 | 0.657 0.176 0.016 | 7 | 7.758 | -0.758 | 14.63 | 1.52 | 0.00 |
| F25 | 1 | 0.851 0.817 0.975 | 7 | 7.753 | -0.753 | 14.50 | 1.51 | 0.00 |
| F26 | 1 | 0.052 0.861 0.335 | 7 | 7.702 | -0.702 | 15.85 | 1.56 | -0.02 |
| F27 | 1 | 0.252 0.134 0.657 | 7 | 7.704 | -0.704 | 15.82 | 1.56 | -0.02 |
| F28 | 1 | 0.916 0.335 0.132 | 7 | 7.704 | -0.704 | 15.87 | 1.56 | -0.02 |

For an error bar the charges were found again in r²SCAN+U with lighter settings: 500 eV, a 2×1×1 mesh, a grid of 64×128×128 points and no rVV10.

```
* Integrated atomic properties
# Integrable properties 1 to 4
# Id   cp   ncp   Name  Z   mult     Volume            Pop             Lap          electrons
  1    1    1      F    9   --   1.00234738E+02  9.89605685E+00 -5.77883086E-01  7.76685143E+00
  2    2    2      F    9   --   9.98000487E+01  9.81066219E+00  5.26409181E-01  7.76299046E+00
  3    3    3      F    9   --   9.98179862E+01  9.79031846E+00  1.52430160E+00  7.76545906E+00
  4    4    4      F    9   --   9.98792279E+01  9.88508453E+00  1.97536544E-01  7.76424664E+00
  5    5    5      F    9   --   9.65636686E+01  9.72473668E+00  2.10085664E-01  7.75854602E+00
  6    6    6      F    9   --   9.62293314E+01  9.74202352E+00 -1.01475381E+00  7.75662515E+00
  7    7    7      F    9   --   9.69314040E+01  9.64253748E+00  1.97455787E-01  7.75885879E+00
  8    8    8      F    9   --   9.63421666E+01  9.86185660E+00 -7.04477352E-01  7.75651279E+00
  9    9    9      F    9   --   9.23012463E+01  9.69594993E+00  1.03282985E+00  7.76922280E+00
  10   10   10     F    9   --   1.00030813E+02  9.83822066E+00 -5.33319456E-01  7.74847226E+00
  11   11   11     F    9   --   9.14622401E+01  9.68298948E+00  2.65319707E-01  7.76373487E+00
  12   12   12     F    9   --   1.00464514E+02  1.02178753E+01 -2.15154829E+00  7.75203977E+00
  13   13   13     F    9   --   9.92805884E+01  9.69028128E+00  1.53141311E-01  7.74773265E+00
  14   14   14     F    9   --   9.21114849E+01  9.65173641E+00  2.68733107E-01  7.76953904E+00
  15   15   15     F    9   --   9.12292487E+01  9.94730803E+00 -1.61586509E-01  7.76307241E+00
  16   16   16     F    9   --   1.00321117E+02  9.71648464E+00 -7.02447358E-01  7.75312789E+00
  17   17   17     F    9   --   9.90971100E+01  9.71770308E+00 -4.70780768E-01  7.75861146E+00
  18   18   18     F    9   --   9.45387678E+01  9.68522199E+00 -2.07741006E-01  7.75102625E+00
  19   19   19     F    9   --   9.77078597E+01  9.69842999E+00  3.73945663E-03  7.75243701E+00
  20   20   20     F    9   --   9.56040881E+01  9.81354621E+00 -1.13750032E-01  7.75624347E+00
  21   21   21     F    9   --   1.06309629E+02  9.59761230E+00  1.06908512E+00  7.70003848E+00
  22   22   22     F    9   --   9.57189414E+01  9.97378496E+00 -1.23475176E-01  7.75592559E+00
  23   23   23     F    9   --   9.49798819E+01  9.70949634E+00  1.54107431E-01  7.75175053E+00
  24   24   24     F    9   --   9.85924867E+01  9.75252895E+00 -3.58742709E-02  7.75750031E+00
  25   25   25     F    9   --   9.78584555E+01  9.65533330E+00  1.69164856E-03  7.75332220E+00
  26   26   26     F    9   --   1.06631551E+02  9.73352973E+00  8.37549320E-01  7.69984257E+00
  27   27   27     F    9   --   1.06494724E+02  9.87576150E+00 -3.57125331E-01  7.70284340E+00
  28   28   28     F    9   --   1.06814874E+02  9.69879611E+00  3.76825250E+00  7.70246052E+00
  29   29   29     Ge   32  --   1.17939124E+02  2.89069472E+01 -7.26024931E-02  1.24401988E+01
  30   30   30     Ge   32  --   1.17826477E+02  3.02336965E+01 -1.54004129E-01  1.24397703E+01
  31   31   31     Ge   32  --   1.17492252E+02  2.88508629E+01  1.95391152E-01  1.24400865E+01
  32   32   32     Ge   32  --   1.17959583E+02  3.05960930E+01 -2.75912464E-01  1.24402859E+01
  33   33   33     Np   93  --   1.08288030E+02  8.33631666E+01  7.82657966E-01  1.20610189E+01
  34   34   34     Np   93  --   1.08286924E+02  8.28784194E+01  5.37346109E-01  1.20598406E+01
  35   35   35     Np   93  --   1.08247724E+02  8.34280565E+01 -1.52232429E+00  1.20601681E+01
  36   36   36     Np   93  --   1.08372524E+02  8.26396901E+01 -2.27510499E+00  1.20604053E+01
  37   37   37     Np   93  --   1.02569781E+02  8.27502451E+01 -2.70922653E-01  1.19992072E+01
------------------------------------------------------------------------------------------------
  Sum                            3.76033061E+03  8.07353044E+02 -3.77031739E-13  3.27000016E+02
```

critic2 took 2.8 s, reading the grids included, with 16 threads (Intel(R) Xeon(R) Processor @ 2.80GHz).

The error bar is the size of the change in each element's mean. It covers the settings, but neither the functional nor the choice of how to divide space.

| Element | First run (e) | Lighter settings (e) | ± |
| --- | --- | --- | --- |
| Np | +2.951 | +2.952 | 0.001 |
| Ge | +1.559 | +1.560 | 0.001 |
| F | -0.750 | -0.750 | 0.000 |

Hirshfeld's rule divides space otherwise. It shares the density at each point among the atoms in proportion to their free, neutral densities, and usually gives smaller charges. Here it was applied to the smooth valence density of the first run.

```
* Integrated atomic properties
# Integrable properties 1 to 4
# Id   cp   ncp   Name  Z   mult     Volume            Pop             Lap          electrons
  1    1    1      F    9   --   6.31503508E+01  9.19656544E+00 -2.35216928E+00  7.22305908E+00
  2    2    2      F    9   --   6.32764795E+01  9.18128560E+00 -2.34948609E+00  7.22367013E+00
  3    3    3      F    9   --   6.31912403E+01  9.17982997E+00 -2.35012714E+00  7.22347144E+00
  4    4    4      F    9   --   6.31604829E+01  9.41857242E+00 -2.36890104E+00  7.22277324E+00
  5    5    5      F    9   --   6.59643795E+01  9.22228875E+00 -2.08134211E+00  7.22973390E+00
  6    6    6      F    9   --   6.60720558E+01  9.15941244E+00 -2.06848720E+00  7.23144739E+00
  7    7    7      F    9   --   6.60847533E+01  9.17331095E+00 -2.08005545E+00  7.23024374E+00
  8    8    8      F    9   --   6.60814817E+01  9.22632013E+00 -2.07731895E+00  7.23061181E+00
  9    9    9      F    9   --   6.14769239E+01  9.29642620E+00 -2.32509286E+00  7.21254083E+00
  10   10   10     F    9   --   6.43536987E+01  9.25165009E+00 -2.30190234E+00  7.21477924E+00
  11   11   11     F    9   --   6.15178398E+01  9.21709396E+00 -2.31712084E+00  7.21254004E+00
  12   12   12     F    9   --   6.43181390E+01  9.17690434E+00 -2.29539974E+00  7.21490700E+00
  13   13   13     F    9   --   6.41452301E+01  9.21890489E+00 -2.30431814E+00  7.21338718E+00
  14   14   14     F    9   --   6.14257598E+01  9.18390386E+00 -2.31599752E+00  7.21247173E+00
  15   15   15     F    9   --   6.14647654E+01  9.15952699E+00 -2.31139071E+00  7.21235050E+00
  16   16   16     F    9   --   6.41778355E+01  9.32472342E+00 -2.30952521E+00  7.21406981E+00
  17   17   17     F    9   --   6.23335876E+01  9.23057450E+00 -2.34932797E+00  7.22221472E+00
  18   18   18     F    9   --   6.13253599E+01  9.17445304E+00 -2.32450402E+00  7.22507200E+00
  19   19   19     F    9   --   6.21778262E+01  9.23225064E+00 -2.35304433E+00  7.22157390E+00
  20   20   20     F    9   --   6.13398830E+01  9.24365471E+00 -2.32640228E+00  7.22584045E+00
  21   21   21     F    9   --   7.06668376E+01  9.28904431E+00 -1.98779048E+00  7.24250667E+00
  22   22   22     F    9   --   6.13771638E+01  9.28556820E+00 -2.33249274E+00  7.22494539E+00
  23   23   23     F    9   --   6.13656380E+01  9.17009769E+00 -2.32419956E+00  7.22456860E+00
  24   24   24     F    9   --   6.22479318E+01  9.18135836E+00 -2.34443897E+00  7.22278818E+00
  25   25   25     F    9   --   6.22639408E+01  9.29087025E+00 -2.35188856E+00  7.22288757E+00
  26   26   26     F    9   --   7.08247029E+01  9.21371194E+00 -1.98371669E+00  7.24251245E+00
  27   27   27     F    9   --   7.05791997E+01  9.21934834E+00 -1.98306936E+00  7.24287723E+00
  28   28   28     F    9   --   7.07225636E+01  9.26157977E+00 -1.98359369E+00  7.24297617E+00
  29   29   29     Ge   32  --   1.79057242E+02  3.24137961E+01  4.44928464E+00  1.35237636E+01
  30   30   30     Ge   32  --   1.79072729E+02  3.03935276E+01  4.45561255E+00  1.35241141E+01
  31   31   31     Ge   32  --   1.78498600E+02  3.05284066E+01  4.45717901E+00  1.35232721E+01
  32   32   32     Ge   32  --   1.78826993E+02  3.13683614E+01  4.44075158E+00  1.35215474E+01
  33   33   33     Np   93  --   2.52245777E+02  8.79457280E+01  8.97185605E+00  1.41335310E+01
  34   34   34     Np   93  --   2.51647518E+02  9.26213980E+01  8.97649612E+00  1.41334338E+01
  35   35   35     Np   93  --   2.51667431E+02  1.21401374E+02  8.96912441E+00  1.41327715E+01
  36   36   36     Np   93  --   2.52039156E+02  8.51572121E+01  8.95530877E+00  1.41333688E+01
  37   37   37     Np   93  --   2.40189115E+02  8.50191932E+01  9.17749016E+00  1.40913796E+01
------------------------------------------------------------------------------------------------
  Sum                            3.76033061E+03  8.55228228E+02 -6.74003076E-11  3.27000002E+02
```

critic2 took 14.7 s, reading the grids included, with 16 threads (AMD EPYC).

| Element | Valence | Mean N | Hirshfeld charge (e) | Bader charge (e) |
| --- | --- | --- | --- | --- |
| Np | 15 | 14.125 | +0.875 | +2.951 |
| Ge | 14 | 13.523 | +0.477 | +1.559 |
| F | 7 | 7.224 | -0.224 | -0.750 |

The nominal charges are oxidation states that were assumed with the composition, and not calculated, so they need not be this structure's. Against them the mean Bader charges are Np +2.95 for +4 (74%), Ge +1.56 for +2 (78%) and F -0.75 for -1 (75%).

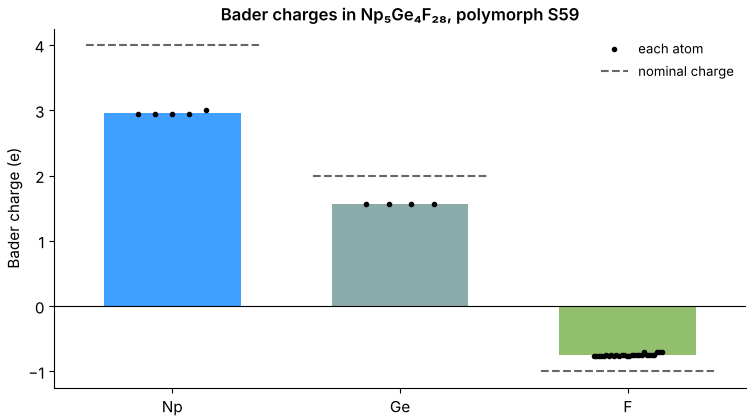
The Bader charge of each atom (dots) and each element's mean (bars), with the assumed nominal charges (dashed).

Neighbours are pairs with no third atom in the sphere that they span, and within 1.2 times either atom's nearest distance, with each distance scaled by the two covalent radii. A contact with under a fifth of the density of the densest one between the same elements is left out, as is one whose line dips twice. Along each pair's straight line the density of all electrons was interpolated, and its least value found. That lies close to the bond critical point of an unbent bond. It is low where closed shells touch, and higher where electrons are shared. Its place divides the distance into two radii.

| Pair | Distance (Å) | In the cell | Least density (e/Å³) | First radius (Å) | Second radius (Å) |
| --- | --- | --- | --- | --- | --- |
| Ge2–F6 | 1.827 | 1 | 0.820 | 0.88 | 0.95 |
| Ge1–F8 | 1.829 | 1 | 0.814 | 0.88 | 0.95 |
| Ge3–F7 | 1.830 | 1 | 0.813 | 0.88 | 0.95 |
| Ge4–F5 | 1.830 | 1 | 0.813 | 0.88 | 0.95 |
| Ge1–F15 | 1.921 | 1 | 0.633 | 0.92 | 1.00 |
| Ge2–F9 | 1.922 | 1 | 0.630 | 0.92 | 1.00 |
| Ge3–F11 | 1.922 | 1 | 0.631 | 0.92 | 1.00 |
| Ge4–F14 | 1.922 | 1 | 0.630 | 0.92 | 1.00 |
| Ge4–F13 | 2.066 | 1 | 0.453 | 1.01 | 1.05 |
| Ge1–F16 | 2.071 | 1 | 0.448 | 1.01 | 1.06 |
| Ge2–F10 | 2.073 | 1 | 0.445 | 1.02 | 1.06 |
| Ge3–F12 | 2.077 | 1 | 0.441 | 1.02 | 1.06 |
| Np1–F21 | 2.055 | 1 | 0.882 | 1.13 | 0.92 |
| Np2–F27 | 2.055 | 1 | 0.882 | 1.13 | 0.92 |
| Np3–F26 | 2.055 | 1 | 0.883 | 1.13 | 0.92 |
| Np4–F28 | 2.056 | 1 | 0.882 | 1.13 | 0.93 |
| Np4–F12 | 2.179 | 1 | 0.646 | 1.22 | 0.96 |
| Np2–F16 | 2.180 | 1 | 0.644 | 1.22 | 0.96 |
| Np1–F10 | 2.181 | 1 | 0.643 | 1.22 | 0.96 |
| Np3–F13 | 2.184 | 1 | 0.638 | 1.22 | 0.96 |
| Np2–F19 | 2.245 | 1 | 0.537 | 1.23 | 1.01 |
| Np1–F25 | 2.246 | 1 | 0.535 | 1.24 | 1.01 |
| Np4–F24 | 2.246 | 1 | 0.537 | 1.24 | 1.01 |
| Np3–F17 | 2.247 | 1 | 0.534 | 1.24 | 1.01 |
| Np1–F1 | 2.251 | 1 | 0.533 | 1.24 | 1.01 |
| Np5–F23 | 2.252 | 1 | 0.540 | 1.24 | 1.01 |
| Np3–F4 | 2.253 | 1 | 0.532 | 1.24 | 1.01 |
| Np5–F22 | 2.253 | 1 | 0.538 | 1.24 | 1.01 |
| Np4–F2 | 2.254 | 1 | 0.530 | 1.24 | 1.01 |
| Np2–F3 | 2.255 | 1 | 0.529 | 1.24 | 1.01 |
| Np5–F18 | 2.255 | 1 | 0.521 | 1.24 | 1.01 |
| Np5–F20 | 2.255 | 1 | 0.521 | 1.24 | 1.01 |
| Np3–F18 | 2.271 | 1 | 0.508 | 1.25 | 1.02 |
| Np5–F25 | 2.273 | 1 | 0.501 | 1.25 | 1.02 |
| Np2–F20 | 2.274 | 1 | 0.504 | 1.25 | 1.02 |
| Np5–F19 | 2.274 | 1 | 0.512 | 1.25 | 1.02 |
| Np4–F23 | 2.275 | 1 | 0.502 | 1.25 | 1.02 |
| Np5–F24 | 2.275 | 1 | 0.497 | 1.25 | 1.02 |
| Np1–F22 | 2.276 | 1 | 0.502 | 1.25 | 1.02 |
| Np5–F17 | 2.276 | 1 | 0.509 | 1.25 | 1.02 |
| Np2–F4 | 2.301 | 1 | 0.474 | 1.27 | 1.04 |
| Np3–F3 | 2.303 | 1 | 0.472 | 1.27 | 1.04 |
| Np4–F1 | 2.303 | 1 | 0.472 | 1.27 | 1.04 |
| Np1–F2 | 2.304 | 1 | 0.471 | 1.27 | 1.04 |
| Np1–F9 | 2.308 | 1 | 0.444 | 1.27 | 1.04 |
| Np3–F14 | 2.310 | 1 | 0.442 | 1.27 | 1.04 |
| Np2–F15 | 2.312 | 1 | 0.440 | 1.27 | 1.04 |
| Np4–F11 | 2.312 | 1 | 0.440 | 1.27 | 1.04 |

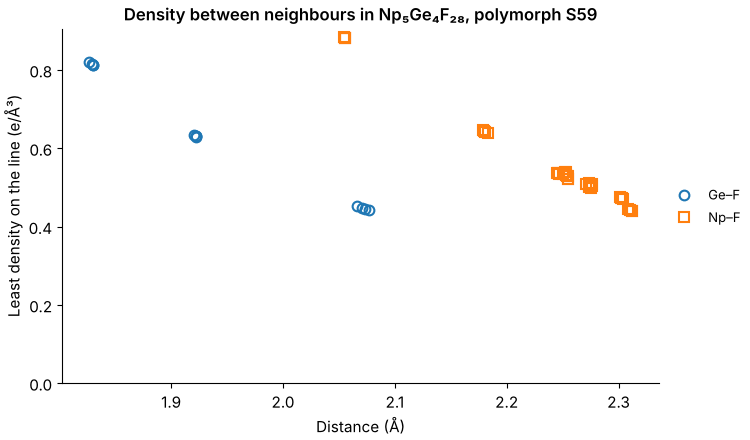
The least electron density on the straight line between each pair of neighbours, against their distance.

This is the density in e/Å³ along the densest contact of each pair of elements, against the share of the way from the first atom to the second.

| Share | Ge–F, 1.83 Å | Np–F, 2.05 Å |
| --- | --- | --- |
| 0.15 | 58 | 66.2 |
| 0.20 | 26.1 | 29.6 |
| 0.25 | 10.4 | 11.7 |
| 0.30 | 4.25 | 5.3 |
| 0.35 | 1.96 | 3.03 |
| 0.40 | 1.13 | 1.95 |
| 0.45 | 0.855 | 1.33 |
| 0.50 | 0.832 | 0.992 |
| 0.55 | 0.98 | 0.883 |
| 0.60 | 1.31 | 0.995 |
| 0.65 | 1.89 | 1.38 |
| 0.70 | 2.87 | 2.13 |
| 0.75 | 4.46 | 3.48 |
| 0.80 | 6.87 | 5.77 |
| 0.85 | 10 | 9.16 |

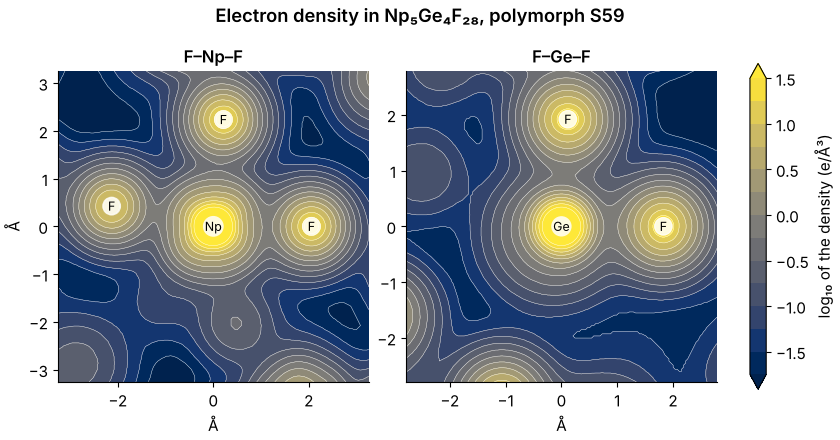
The density of all electrons in planes through F–Np–F and F–Ge–F, with contours a quarter of a decade apart. Atoms within 0.35 Å of a plane are labelled.

The electron localisation function, ELF, is near 1 where electrons pair, 0.5 in a uniform gas, and near 0 between closed shells. It was found from the smooth valence orbitals, as the mean of the two spins', on a grid of 32×64×64 points, so it is only qualitative near a nucleus, and means nothing inside the cores. These are its values along the same lines.

| Share | Ge–F | Np–F |
| --- | --- | --- |
| 0.25 | 0.04 | 0.76 |
| 0.30 | 0.09 | 0.77 |
| 0.35 | 0.15 | 0.74 |
| 0.40 | 0.20 | 0.64 |
| 0.45 | 0.24 | 0.46 |
| 0.50 | 0.34 | 0.30 |
| 0.55 | 0.50 | 0.24 |
| 0.60 | 0.67 | 0.35 |
| 0.65 | 0.77 | 0.59 |
| 0.70 | 0.80 | 0.77 |
| 0.75 | 0.78 | 0.80 |

| Pair | Mean ELF where the density is least |
| --- | --- |
| Ge–F | 0.24 |
| Np–F | 0.16 |

Its maxima above 0.6 that lie over 0.45 Å from every nucleus mark bonding pairs, lone pairs, or the closed outer shell of an anion or a cation. One this close to a heavy atom can lie inside its core. In a void with almost no density the function is unreliable. Those over 0.5 Å beyond the nearest atom's covalent radius aren't listed. This is the highest beside each site.

| Nearest site | ELF | Fractional position | Distance (Å) | Next nearest | Its distance (Å) |
| --- | --- | --- | --- | --- | --- |
| Ge1 | 0.93 | 0.906 0.547 0.734 | 1.32 | F11 | 2.14 |
| Ge4 | 0.93 | 0.188 0.422 0.234 | 1.32 | F28 | 2.35 |
| Ge2 | 0.93 | 0.406 0.750 0.438 | 1.35 | F15 | 2.31 |
| Ge3 | 0.93 | 0.594 0.234 0.578 | 1.29 | F27 | 2.25 |
| Np4 | 0.86 | 0.000 0.359 0.938 | 0.79 | F11 | 1.81 |
| Np3 | 0.86 | 0.938 0.047 0.359 | 0.75 | F14 | 1.89 |
| Np1 | 0.86 | 0.312 0.625 0.047 | 0.83 | F9 | 1.83 |
| Np5 | 0.86 | 0.562 0.938 0.953 | 0.76 | F25 | 1.78 |
| Np2 | 0.86 | 0.375 0.938 0.625 | 0.86 | F15 | 1.76 |
| F8 | 0.86 | 0.969 0.672 0.453 | 0.53 | Ge1 | 2.04 |
| F5 | 0.86 | 0.062 0.328 0.547 | 0.57 | Ge4 | 2.12 |
| F6 | 0.85 | 0.594 0.453 0.328 | 0.53 | Ge2 | 2.03 |
| F7 | 0.85 | 0.438 0.547 0.672 | 0.58 | Ge3 | 2.14 |
| F15 | 0.85 | 0.625 0.797 0.562 | 0.54 | Ge1 | 2.13 |
| F9 | 0.85 | 0.406 0.562 0.203 | 0.54 | Ge2 | 2.11 |
| F11 | 0.85 | 0.219 0.422 0.797 | 0.53 | Ge3 | 2.08 |
| F14 | 0.85 | 0.906 0.234 0.422 | 0.53 | Ge4 | 2.03 |
| F16 | 0.85 | 0.125 0.750 0.688 | 0.55 | Ge1 | 2.24 |
| F12 | 0.85 | 0.812 0.297 0.750 | 0.54 | Ge3 | 2.24 |
| F13 | 0.85 | 0.562 0.250 0.312 | 0.54 | Ge4 | 2.18 |
| F21 | 0.85 | 0.406 0.688 0.812 | 0.55 | F15 | 2.40 |
| F26 | 0.85 | 0.094 0.812 0.312 | 0.55 | F9 | 2.41 |
| F10 | 0.85 | 0.875 0.688 0.250 | 0.59 | Ge2 | 2.20 |
| F27 | 0.85 | 0.250 0.172 0.688 | 0.53 | F11 | 2.43 |
| F2 | 0.85 | 0.375 0.422 0.062 | 0.56 | Np4 | 2.47 |
| F3 | 0.85 | 0.812 0.062 0.578 | 0.55 | Np2 | 2.36 |
| F18 | 0.85 | 0.188 0.109 0.172 | 0.55 | Np5 | 2.35 |
| F20 | 0.85 | 0.438 0.875 0.828 | 0.57 | F21 | 2.36 |
| F4 | 0.85 | 0.406 0.953 0.406 | 0.55 | Np3 | 2.45 |
| F1 | 0.85 | 0.844 0.578 0.938 | 0.53 | Np1 | 2.45 |
| F28 | 0.85 | 0.906 0.297 0.172 | 0.58 | F14 | 2.43 |
| F23 | 0.85 | 0.281 0.172 0.875 | 0.58 | F11 | 2.41 |
| F22 | 0.85 | 0.344 0.828 0.109 | 0.55 | Np5 | 2.33 |
| F25 | 0.85 | 0.875 0.812 0.922 | 0.56 | F19 | 2.38 |
| F24 | 0.85 | 0.688 0.172 0.062 | 0.55 | Np4 | 2.34 |
| F17 | 0.84 | 0.719 0.922 0.172 | 0.57 | F25 | 2.32 |
| F19 | 0.84 | 0.781 0.062 0.797 | 0.57 | Np2 | 2.42 |

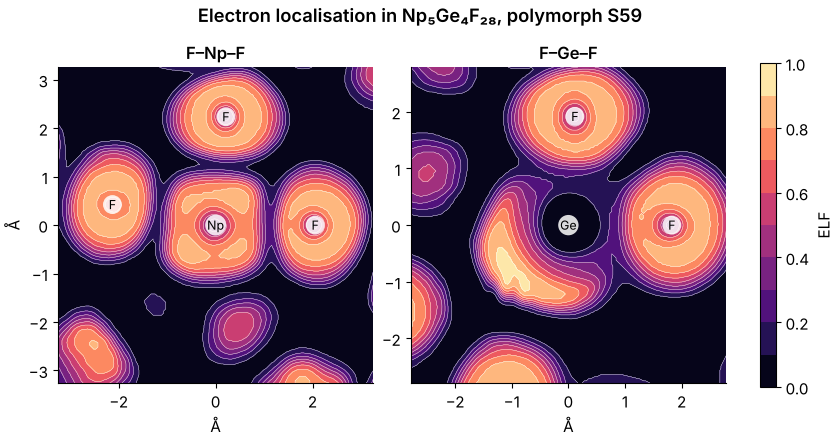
The electron localisation function of the valence electrons in planes through F–Np–F and F–Ge–F. Atoms within 0.35 Å of a plane are labelled, and values inside their cores mean nothing. Any specks or ragged edges where the density is low are numerical noise.

VASP averages an electron's electrostatic energy in the smooth density over a small sphere round each nucleus. Between atoms of one element, a lower energy tends to bind the core electrons more tightly. It isn't a core level, which also feels exchange and correlation, and the true shape of the atom's own shells inside its sphere. So calculated core levels can split by more or less. These are VASP's values in eV, with the atoms in order of atomic number.

```
 average (electrostatic) potential at core
       1-119.7491       2-119.7399       3-119.7480       4-119.7678       5-118.7669
       6-118.7356       7-118.7554       8-118.7483       9-119.4409      10-119.5215
      11-119.4381      12-119.5209      13-119.5582      14-119.4523      15-119.4360
      16-119.5319      17-119.8799      18-119.7407      19-119.8878      20-119.7143
      21-118.9076      22-119.7342      23-119.7416      24-119.8631      25-119.8560
      26-118.9204      27-118.9073      28-118.9029      29 -35.8774      30 -35.8726
      31 -35.8879      32 -35.9011      33-111.6145      34-111.6234      35-111.6405
      36-111.6189      37-112.2276
```

| Site | Energy at the core (eV) | Below the element's mean (eV) | Madelung potential of the Bader charges (V) | Of the nominal charges (V) |
| --- | --- | --- | --- | --- |
| Np1 | -111.615 | -0.13 | -25.02 | -33.73 |
| Np2 | -111.623 | -0.12 | -25.03 | -33.75 |
| Np3 | -111.641 | -0.10 | -25.02 | -33.73 |
| Np4 | -111.619 | -0.13 | -25.03 | -33.74 |
| Np5 | -112.228 | +0.48 | -25.24 | -33.29 |
| Ge1 | -35.877 | -0.01 | -17.40 | -23.00 |
| Ge2 | -35.873 | -0.01 | -17.40 | -23.01 |
| Ge3 | -35.888 | 0.00 | -17.42 | -23.01 |
| Ge4 | -35.901 | +0.02 | -17.40 | -22.99 |
| F1 | -119.749 | +0.32 | +10.08 | +13.62 |
| F2 | -119.740 | +0.31 | +10.02 | +13.58 |
| F3 | -119.748 | +0.32 | +10.06 | +13.58 |
| F4 | -119.768 | +0.34 | +10.06 | +13.61 |
| F5 | -118.767 | -0.66 | +6.02 | +7.21 |
| F6 | -118.736 | -0.69 | +5.99 | +7.19 |
| F7 | -118.755 | -0.67 | +6.04 | +7.21 |
| F8 | -118.748 | -0.68 | +6.01 | +7.20 |
| F9 | -119.441 | +0.01 | +8.06 | +10.40 |
| F10 | -119.522 | +0.09 | +8.26 | +10.98 |
| F11 | -119.438 | +0.01 | +7.99 | +10.35 |
| F12 | -119.521 | +0.09 | +8.28 | +10.97 |
| F13 | -119.558 | +0.13 | +8.25 | +10.97 |
| F14 | -119.452 | +0.02 | +8.06 | +10.39 |
| F15 | -119.436 | +0.01 | +7.99 | +10.35 |
| F16 | -119.532 | +0.10 | +8.31 | +10.98 |
| F17 | -119.880 | +0.45 | +9.99 | +13.62 |
| F18 | -119.741 | +0.31 | +9.74 | +13.32 |
| F19 | -119.888 | +0.46 | +9.96 | +13.64 |
| F20 | -119.714 | +0.29 | +9.77 | +13.29 |
| F21 | -118.908 | -0.52 | +7.64 | +10.82 |
| F22 | -119.734 | +0.31 | +9.78 | +13.33 |
| F23 | -119.742 | +0.31 | +9.75 | +13.32 |
| F24 | -119.863 | +0.44 | +9.98 | +13.61 |
| F25 | -119.856 | +0.43 | +9.95 | +13.62 |
| F26 | -118.920 | -0.51 | +7.66 | +10.82 |
| F27 | -118.907 | -0.52 | +7.65 | +10.79 |
| F28 | -118.903 | -0.52 | +7.64 | +10.78 |

The Madelung potentials are Ewald sums over point charges at the other nuclei. A higher one binds electrons more tightly, but it leaves out the atom's own charge and the shapes of its neighbours, so it need not follow small shifts. Their energy, E = ½ Σ qV, is -8.89 eV per atom with the Bader charges and -15.90 with the nominal ones.

## Thermal expansion and heat capacity of polymorph S59

The potential here is PET-OMat (pet-omat-s v1.0.0), an open one that learned PBE and covers these elements. It has no spin–orbit coupling, and no bar covers that. Np is given a mass of 237.05, and the heat and damage of radioactive decay are left out.

A harmonic crystal doesn't expand. A real one does because its frequencies change with strain, so that straining it can lower the phonons' free energy at the cost of some elastic energy. Two routes are taken. The first expands to first order about the static structure, which gives every direction. The second finds the least of the free energy over several volumes, which also gives the bulk modulus against temperature, but it keeps the static shape of the cell at each volume. Neither includes the change of frequency that the phonons' own amplitudes bring.

### Polymorph S59

The structure (P1, 37 atoms) was taken from DFT and relaxed again in PET-OMat, since phonons need a structure at rest in the forces that are used. Its volume went from 15.060 to 16.079 Å³ per atom, a change of 6.8%, and the furthest that an atom moved within the cell was 0.160 Å. The conventional cell is then a = 5.246, b = 10.958 and c = 10.972 Å, with α = 86.7°, β = 76.1° and γ = 76.4°.

The force constants come from moving each of the 37 atoms of the primitive cell by ±0.02 Å along three axes, in a supercell of 296 atoms whose shortest repeat is 18.3 Å. On a mesh of 12×6×6 wave vectors, which avoids Γ, the frequencies reach 16.46 THz and average 6.23 THz. As interpolated, the lowest is imaginary, at 0.45i THz, and the 0.11% of the modes that are imaginary or under 0.1 THz are left out of every sum.

The softest interpolated modes were calculated again in supercells that hold their wave vectors, which are given in the conventional cell's reciprocal axes.

| q | Atoms in the supercell | Lowest mode as interpolated (THz) | Calculated directly (THz) |
| --- | --- | --- | --- |
| (−1/6, −1/12, −1/12) | 444 | 0.50i | 0.30 |
| (0, 0, 1/2) | 74 | 0.28i | 0.38 |
| (1/6, 0, 1/6) | 222 | 0.48i | 0.36 |

The mesh's modes are spread as follows, per atom of the crystal. Each mode is divided among the elements by their shares of its kinetic energy.

| Frequency (THz) | All | F | Ge | Np |
| --- | --- | --- | --- | --- |
| 0.00 to 0.55 | 0.0128 | 0.0039 | 0.0026 | 0.0063 |
| 0.55 to 1.10 | 0.0831 | 0.0360 | 0.0195 | 0.0276 |
| 1.10 to 1.65 | 0.1517 | 0.0647 | 0.0292 | 0.0578 |
| 1.65 to 2.20 | 0.2022 | 0.1052 | 0.0429 | 0.0541 |
| 2.20 to 2.74 | 0.1859 | 0.1066 | 0.0355 | 0.0438 |
| 2.74 to 3.29 | 0.1968 | 0.1394 | 0.0259 | 0.0315 |
| 3.29 to 3.84 | 0.1613 | 0.1082 | 0.0283 | 0.0248 |
| 3.84 to 4.39 | 0.1914 | 0.1279 | 0.0260 | 0.0375 |
| 4.39 to 4.94 | 0.1887 | 0.1391 | 0.0208 | 0.0288 |
| 4.94 to 5.49 | 0.1341 | 0.1062 | 0.0132 | 0.0147 |
| 5.49 to 6.04 | 0.1962 | 0.1641 | 0.0128 | 0.0192 |
| 6.04 to 6.59 | 0.1454 | 0.1283 | 0.0063 | 0.0109 |
| 6.59 to 7.13 | 0.1241 | 0.1140 | 0.0022 | 0.0079 |
| 7.13 to 7.68 | 0.1385 | 0.1237 | 0.0036 | 0.0112 |
| 7.68 to 8.23 | 0.1283 | 0.1097 | 0.0148 | 0.0038 |
| 8.78 to 9.33 | 0.0270 | 0.0266 | 0.0001 | 0.0004 |
| 9.33 to 9.88 | 0.2319 | 0.2198 | 0.0046 | 0.0075 |
| 9.88 to 10.43 | 0.0478 | 0.0442 | 0.0017 | 0.0020 |
| 10.43 to 10.98 | 0.0529 | 0.0480 | 0.0038 | 0.0011 |
| 10.98 to 11.52 | 0.0268 | 0.0243 | 0.0019 | 0.0006 |
| 11.52 to 12.07 | 0.0292 | 0.0265 | 0.0019 | 0.0008 |
| 12.07 to 12.62 | 0.0492 | 0.0449 | 0.0028 | 0.0015 |
| 12.62 to 13.17 | 0.0392 | 0.0355 | 0.0025 | 0.0012 |
| 13.17 to 13.72 | 0.0353 | 0.0305 | 0.0041 | 0.0006 |
| 13.72 to 14.27 | 0.0323 | 0.0278 | 0.0035 | 0.0010 |
| 14.27 to 14.82 | 0.0657 | 0.0577 | 0.0058 | 0.0023 |
| 14.82 to 15.37 | 0.0115 | 0.0106 | 0.0007 | 0.0002 |
| 15.37 to 15.91 | 0.0428 | 0.0385 | 0.0019 | 0.0024 |
| 15.91 to 16.46 | 0.0653 | 0.0574 | 0.0051 | 0.0028 |

#### Heat capacity and entropy

With x = hν/kT, a mode adds k·x²eˣ/(eˣ − 1)² to the heat capacity, k[x/(eˣ − 1) − ln(1 − e⁻ˣ)] to the entropy, and hν/2 + kT ln(1 − e⁻ˣ) to the free energy. These are averaged over the mesh, and given per atom. The mean square frequency is 54.66 THz², which corresponds to a Debye temperature of (h/k)·√(5⟨ν²⟩/3) = 458 K.

| T (K) | Free energy (meV) | Energy (meV) | Entropy (k) | Cv (k) | Cv (J/(g K)) |
| --- | --- | --- | --- | --- | --- |
| 0 | 38.64 | 38.64 | 0.0000 | 0.0000 | 0.0000 |
| 30 | 38.46 | 39.02 | 0.2159 | 0.4184 | 0.0641 |
| 40 | 38.21 | 39.47 | 0.3662 | 0.6359 | 0.0974 |
| 50 | 37.83 | 40.11 | 0.5308 | 0.8458 | 0.1296 |
| 75 | 36.22 | 42.45 | 0.9640 | 1.3049 | 0.1999 |
| 100 | 33.68 | 45.66 | 1.3907 | 1.6623 | 0.2547 |
| 125 | 30.24 | 49.55 | 1.7922 | 1.9343 | 0.2964 |
| 150 | 25.98 | 53.95 | 2.1640 | 2.1409 | 0.3280 |
| 200 | 15.20 | 63.83 | 2.8217 | 2.4203 | 0.3709 |
| 250 | 1.80 | 74.65 | 3.3814 | 2.5894 | 0.3968 |
| 300 | −13.83 | 86.05 | 3.8637 | 2.6965 | 0.4132 |
| 350 | −31.41 | 97.83 | 4.2850 | 2.7676 | 0.4241 |
| 400 | −50.69 | 109.87 | 4.6580 | 2.8168 | 0.4316 |
| 450 | −71.49 | 122.09 | 4.9919 | 2.8519 | 0.4370 |
| 500 | −93.66 | 134.43 | 5.2938 | 2.8779 | 0.4410 |
| 600 | −141.62 | 159.40 | 5.8218 | 2.9127 | 0.4463 |
| 700 | −193.77 | 184.60 | 6.2726 | 2.9343 | 0.4496 |
| 800 | −249.56 | 209.95 | 6.6654 | 2.9486 | 0.4518 |
| 900 | −308.52 | 235.40 | 7.0133 | 2.9585 | 0.4533 |
| 1000 | −370.33 | 260.93 | 7.3254 | 2.9656 | 0.4544 |

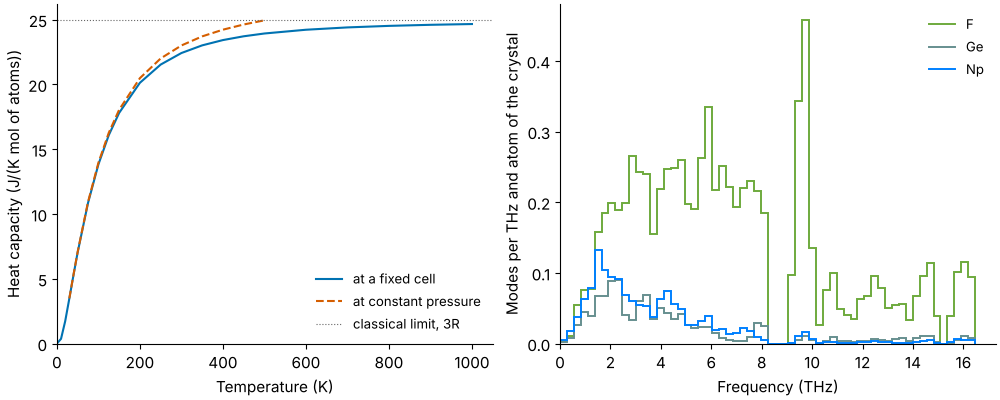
The lattice's heat capacity in S59 (left), and the density of the phonons from which it comes, divided among the elements by their shares of each mode's kinetic energy (right). The curve at constant pressure ends before the strain from warming passes 1.7% in the mean or 3% in one direction.

#### Stiffness

The cell was strained by ±0.6% in each of the six Voigt directions, with shears as engineering strains, and its atoms were relaxed each time. x, y and z are the Cartesian axes in which the conventional cell's unit vectors are a = (1.000, 0.003, 0.004), b = (0.240, 0.001, −0.971), c = (0.237, 0.971, 0.001). Stresses are in GPa, and positive in tension.

| Strain | xx | yy | zz | yz | xz | xy | Energy (meV/atom) | Largest shift (Å) |
| --- | --- | --- | --- | --- | --- | --- | --- | --- |
| +xx | 0.295 | 0.088 | 0.090 | 0.001 | −0.012 | −0.002 | 0.090 | 0.020 |
| −xx | −0.310 | −0.094 | −0.094 | 0.000 | 0.007 | 0.002 | 0.093 | 0.019 |
| +yy | 0.089 | 0.339 | 0.074 | 0.009 | −0.005 | 0.008 | 0.104 | 0.033 |
| −yy | −0.097 | −0.358 | −0.072 | −0.007 | −0.003 | −0.005 | 0.108 | 0.025 |
| +zz | 0.088 | 0.069 | 0.347 | −0.006 | −0.001 | −0.005 | 0.106 | 0.026 |
| −zz | −0.093 | −0.082 | −0.348 | 0.009 | −0.005 | 0.007 | 0.106 | 0.039 |
| +yz | −0.002 | 0.006 | −0.006 | 0.057 | −0.012 | 0.000 | 0.017 | 0.020 |
| −yz | −0.003 | −0.007 | 0.005 | −0.057 | 0.010 | 0.001 | 0.017 | 0.020 |
| +xz | −0.014 | 0.000 | 0.005 | −0.016 | 0.056 | 0.004 | 0.016 | 0.062 |
| −xz | 0.002 | −0.001 | 0.002 | 0.004 | −0.056 | 0.001 | 0.017 | 0.062 |
| +xy | −0.009 | 0.005 | −0.006 | 0.005 | 0.003 | 0.060 | 0.018 | 0.062 |
| −xy | −0.005 | −0.004 | 0.004 | 0.006 | 0.001 | −0.061 | 0.018 | 0.064 |

Each column of the stiffness is the difference between two such stresses over 0.012. So C₁₁ = (0.295 − (−0.310))/0.012 = 50.4 GPa. Making the matrix symmetric and giving it the relaxed structure's symmetry changes no entry by more than 0.3 GPa.

| C (GPa) | xx | yy | zz | yz | xz | xy |
| --- | --- | --- | --- | --- | --- | --- |
| xx | 50.4 | 15.3 | 15.2 | 0.1 | −1.4 | −0.3 |
| yy | 15.3 | 58.1 | 12.3 | 1.2 | 0.0 | 0.9 |
| zz | 15.2 | 12.3 | 57.9 | −1.1 | 0.3 | −0.9 |
| yz | 0.1 | 1.2 | −1.1 | 9.5 | −1.7 | −0.1 |
| xz | −1.4 | 0.0 | 0.3 | −1.7 | 9.4 | 0.2 |
| xy | −0.3 | 0.9 | −0.9 | −0.1 | 0.2 | 10.1 |

Its least eigenvalue is 7.7 GPa, so it resists every strain. Its inverse is the compliance S, and one over the sum of S's upper left nine entries is the static bulk modulus under even pressure, 27.9 GPa.

#### Grüneisen parameters

The force constants were calculated again in each of the twelve strained cells. A mode with eigenvector e and angular frequency ω then has γᵢ = −⟨e|∂D/∂εᵢ|e⟩/(2ω²) = −∂ln ω/∂εᵢ, where D is the dynamical matrix, and its volume parameter is the mean of γ along x, y and z. The optical modes at Γ are these. Modes within 0.005 THz share their mean. No separate long-range electric term is added to the phonons, so the splitting of longitudinal from transverse optical modes is missing at Γ and rough near it.

| Mode | THz | Mostly | γ xx | γ yy | γ zz | γ volume |
| --- | --- | --- | --- | --- | --- | --- |
| 4 | 0.92 | F 53% | 12.90 | −0.12 | 7.21 | 6.66 |
| 5 | 1.04 | Np 43% | 2.67 | 3.12 | −3.38 | 0.80 |
| 6 | 1.06 | Np 46% | 2.57 | −2.31 | 2.86 | 1.04 |
| 7 | 1.23 | F 41% | 2.22 | 0.30 | −1.14 | 0.46 |
| 8 | 1.25 | F 42% | 2.91 | −0.79 | 1.17 | 1.10 |
| 9 | 1.39 | Ge 38% | 0.07 | 1.22 | 1.70 | 1.00 |
| 10 | 1.57 | F 74% | −3.10 | −2.41 | 4.87 | −0.21 |
| 11 | 1.61 | F 59% | 3.32 | 2.99 | 0.99 | 2.43 |
| 12 | 1.64 | F 46% | 1.86 | 0.36 | 1.82 | 1.35 |
| 13 | 1.67 | F 87% | −1.22 | −10.59 | 9.62 | −0.73 |
| 14 | 1.70 | F 89% | −1.12 | 1.02 | −1.17 | −0.42 |
| 15 | 1.84 | F 62% | 5.36 | 1.32 | 1.69 | 2.79 |
| 16 | 2.06 | F 56% | 4.04 | 3.99 | 0.01 | 2.68 |
| 17 | 2.08 | F 53% | 4.32 | 0.54 | 4.20 | 3.02 |
| 18 | 2.13 | F 58% | 1.14 | 1.98 | 2.23 | 1.78 |
| 19 | 2.18 | F 82% | 3.76 | 0.23 | 1.30 | 1.76 |
| 20 | 2.24 | F 61% | 1.32 | 0.53 | 1.04 | 0.96 |
| 21 | 2.24 | F 58% | 1.32 | 0.53 | 1.04 | 0.96 |
| 22 | 2.35 | F 76% | 1.34 | 0.25 | 1.26 | 0.95 |
| 23 | 2.52 | F 45% | 2.03 | 1.50 | 1.91 | 1.82 |
| 24 | 2.57 | F 89% | 3.42 | −0.52 | 1.69 | 1.53 |
| 25 | 2.57 | F 89% | 3.75 | 2.18 | −0.46 | 1.82 |
| 26 | 2.64 | F 60% | 3.22 | 1.43 | 1.12 | 1.92 |
| 27 | 2.83 | F 54% | 2.12 | 0.98 | 0.60 | 1.23 |
| 28 | 2.92 | F 79% | 3.09 | 1.98 | 0.74 | 1.93 |
| 29 | 2.94 | F 87% | 2.11 | −0.44 | 3.06 | 1.58 |
| 30 | 2.96 | F 82% | 3.15 | 1.34 | 1.46 | 1.98 |
| 31 | 3.14 | F 84% | 1.22 | 1.38 | 1.54 | 1.38 |
| 32 | 3.31 | F 79% | 2.78 | 1.94 | 1.82 | 2.18 |
| 33 | 3.40 | F 61% | 0.72 | 1.02 | 0.95 | 0.89 |
| 34 | 3.40 | F 71% | 0.72 | 1.02 | 0.95 | 0.89 |
| 35 | 3.44 | F 44% | 0.40 | 0.85 | 0.53 | 0.60 |
| 36 | 3.71 | F 53% | 0.05 | 0.17 | 0.01 | 0.08 |
| 37 | 3.74 | F 58% | 0.81 | 0.61 | 1.19 | 0.87 |
| 38 | 3.74 | F 57% | −0.48 | 0.63 | 1.20 | 0.45 |
| 39 | 3.75 | F 58% | 0.46 | 0.88 | 0.83 | 0.72 |
| 40 | 3.90 | F 74% | 1.58 | 0.62 | 0.69 | 0.96 |
| 41 | 4.06 | F 51% | 0.47 | 0.45 | 0.86 | 0.59 |
| 42 | 4.07 | F 53% | 0.53 | 0.66 | 0.35 | 0.51 |
| 43 | 4.23 | F 67% | −3.18 | −1.11 | 1.21 | −1.03 |
| 44 | 4.24 | F 59% | −0.93 | 0.17 | 0.26 | −0.17 |
| 45 | 4.25 | F 59% | −1.05 | 0.11 | 0.16 | −0.26 |
| 46 | 4.43 | F 83% | 0.72 | 0.43 | 0.06 | 0.40 |
| 47 | 4.50 | F 75% | 0.20 | 0.68 | 0.40 | 0.43 |
| 48 | 4.54 | Np 46% | 0.25 | 0.28 | 0.16 | 0.23 |
| 49 | 4.54 | F 53% | 0.46 | 0.15 | 0.32 | 0.31 |
| 50 | 4.77 | F 63% | 1.47 | 1.34 | 1.26 | 1.36 |
| 51 | 4.79 | F 75% | 1.03 | 0.98 | 1.35 | 1.12 |
| 52 | 4.95 | F 72% | 0.62 | 0.22 | 0.46 | 0.43 |
| 53 | 5.00 | F 73% | −0.29 | 0.99 | −0.86 | −0.05 |
| 54 | 5.03 | F 73% | −0.03 | −0.56 | 1.00 | 0.14 |
| 55 | 5.07 | F 87% | 0.67 | 0.52 | 1.04 | 0.74 |
| 56 | 5.21 | F 75% | 0.01 | 0.94 | 0.85 | 0.60 |
| 57 | 5.37 | F 71% | 1.42 | 1.17 | 0.99 | 1.19 |
| 58 | 5.77 | F 88% | 0.51 | 0.21 | 0.17 | 0.30 |
| 59 | 5.77 | F 88% | 0.51 | 0.21 | 0.17 | 0.30 |
| 60 | 5.84 | F 88% | 1.57 | 1.62 | 1.51 | 1.57 |
| 61 | 5.91 | F 83% | 1.17 | 0.30 | 1.33 | 0.93 |
| 62 | 5.93 | F 83% | 1.20 | 1.17 | 0.30 | 0.89 |
| 63 | 5.96 | F 87% | −0.37 | 0.63 | 0.58 | 0.28 |
| 64 | 6.03 | F 75% | 0.93 | 1.25 | 1.17 | 1.12 |
| 65 | 6.19 | F 81% | 1.42 | 1.52 | 1.85 | 1.60 |
| 66 | 6.23 | F 89% | 0.38 | −0.47 | 0.25 | 0.05 |
| 67 | 6.23 | F 90% | 0.38 | −0.47 | 0.25 | 0.05 |
| 68 | 6.36 | F 86% | 1.21 | 1.56 | 1.34 | 1.37 |
| 69 | 6.68 | F 96% | 0.99 | 0.16 | 1.37 | 0.84 |
| 70 | 6.69 | F 96% | 0.90 | 1.25 | 0.33 | 0.83 |
| 71 | 6.79 | F 94% | 1.26 | 0.34 | 0.36 | 0.65 |
| 72 | 6.90 | F 95% | 1.57 | 0.14 | 0.18 | 0.63 |
| 73 | 7.34 | F 99% | 0.33 | 0.41 | 0.51 | 0.42 |
| 74 | 7.41 | F 86% | 0.57 | −0.02 | 1.07 | 0.54 |
| 75 | 7.42 | F 85% | 0.59 | 0.94 | 0.00 | 0.51 |
| 76 | 7.60 | F 92% | 0.61 | 0.88 | 1.00 | 0.83 |
| 77 | 7.61 | F 95% | 0.31 | −0.17 | −0.10 | 0.01 |
| 78 | 7.65 | F 91% | 0.89 | 0.37 | 0.56 | 0.61 |
| 79 | 7.65 | F 91% | 0.89 | 0.37 | 0.56 | 0.61 |
| 80 | 7.89 | F 83% | 0.64 | 0.42 | 0.44 | 0.50 |
| 81 | 7.98 | F 91% | 0.40 | 0.56 | 0.54 | 0.50 |
| 82 | 8.04 | F 90% | 0.40 | 0.20 | 0.40 | 0.33 |
| 83 | 8.07 | F 89% | 0.35 | 0.57 | 0.26 | 0.39 |
| 84 | 9.20 | F 99% | 1.25 | 1.52 | 1.59 | 1.45 |
| 85 | 9.40 | F 92% | 1.24 | 1.23 | 1.17 | 1.21 |
| 86 | 9.45 | F 94% | 1.02 | 1.03 | 0.98 | 1.01 |
| 87 | 9.47 | F 98% | 1.01 | 0.59 | 2.96 | 1.52 |
| 88 | 9.48 | F 98% | 1.05 | 2.81 | 0.67 | 1.51 |
| 89 | 9.70 | F 96% | 0.79 | 1.55 | 1.63 | 1.33 |
| 90 | 9.76 | F 91% | 1.05 | 0.75 | 0.94 | 0.91 |
| 91 | 9.79 | F 91% | 1.13 | 1.30 | 0.74 | 1.06 |
| 92 | 9.90 | F 93% | 1.13 | 0.92 | 0.46 | 0.84 |
| 93 | 9.94 | F 93% | 1.07 | 0.86 | 0.64 | 0.86 |
| 94 | 10.03 | F 91% | 1.14 | 0.72 | 0.80 | 0.88 |
| 95 | 10.14 | F 90% | 0.79 | 0.52 | 1.11 | 0.80 |
| 96 | 10.38 | F 94% | 0.90 | 0.83 | 0.84 | 0.86 |
| 97 | 10.69 | F 93% | 0.46 | 0.22 | 0.04 | 0.24 |
| 98 | 10.70 | F 93% | 0.48 | 0.06 | 0.24 | 0.26 |
| 99 | 12.17 | F 86% | −0.67 | −0.22 | −0.26 | −0.38 |
| 100 | 12.92 | F 96% | 1.12 | 1.31 | 1.28 | 1.23 |
| 101 | 12.98 | F 89% | −0.93 | −0.12 | −0.59 | −0.55 |
| 102 | 13.04 | F 90% | −0.73 | −0.46 | 0.06 | −0.38 |
| 103 | 13.52 | F 80% | −2.37 | −1.19 | −1.17 | −1.58 |
| 104 | 13.98 | F 86% | −0.20 | −0.11 | −0.11 | −0.14 |
| 105 | 14.68 | F 91% | −0.65 | −0.10 | −0.44 | −0.40 |
| 106 | 14.78 | F 90% | −0.64 | −0.62 | 0.12 | −0.38 |
| 107 | 14.86 | F 90% | −0.67 | −0.08 | −0.47 | −0.40 |
| 108 | 16.11 | F 84% | −0.56 | −0.38 | −0.39 | −0.44 |
| 109 | 16.29 | F 96% | 0.05 | 0.02 | 0.02 | 0.03 |
| 110 | 16.38 | F 87% | −0.41 | −0.36 | 0.01 | −0.26 |
| 111 | 16.40 | F 87% | −0.38 | 0.01 | −0.31 | −0.23 |

Over the whole mesh, with the branches numbered by frequency at each wave vector:

| Branch | Range (THz) | Mean γ | Its standard deviation | Heat capacity at 300 K (k) | Mostly |
| --- | --- | --- | --- | --- | --- |
| 1 | 0.45i to 0.84 | 4.81 | 4.72 | 0.874 | F 45% |
| 2 | 0.18 to 1.11 | 5.25 | 2.72 | 0.999 | F 40% |
| 3 | 0.23 to 1.20 | 4.17 | 1.60 | 0.998 | F 40% |
| 4 | 0.77 to 1.32 | 3.25 | 1.81 | 0.998 | F 42% |
| 5 | 1.01 to 1.51 | 1.74 | 0.79 | 0.997 | Np 47% |
| 6 | 1.08 to 1.57 | 1.52 | 0.65 | 0.996 | Np 43% |
| 7 | 1.18 to 1.61 | 1.23 | 0.61 | 0.996 | Np 40% |
| 8 | 1.29 to 1.69 | 1.25 | 0.77 | 0.995 | F 43% |
| 9 | 1.42 to 1.72 | 0.90 | 1.04 | 0.995 | F 51% |
| 10 | 1.53 to 1.77 | 1.15 | 0.80 | 0.994 | F 49% |
| 11 | 1.59 to 1.87 | 1.45 | 0.77 | 0.994 | F 52% |
| 12 | 1.62 to 1.93 | 1.28 | 0.61 | 0.993 | F 56% |
| 13 | 1.66 to 1.99 | 1.00 | 0.53 | 0.992 | F 47% |
| 14 | 1.76 to 2.08 | 1.19 | 0.68 | 0.992 | F 53% |
| 15 | 1.80 to 2.16 | 1.41 | 0.53 | 0.991 | F 53% |
| 16 | 1.91 to 2.26 | 1.41 | 0.55 | 0.990 | F 51% |
| 17 | 1.95 to 2.37 | 1.55 | 0.49 | 0.990 | F 52% |
| 18 | 2.05 to 2.42 | 1.53 | 0.40 | 0.989 | F 51% |
| 19 | 2.13 to 2.47 | 1.61 | 0.41 | 0.989 | F 53% |
| 20 | 2.20 to 2.63 | 1.40 | 0.51 | 0.988 | F 53% |
| 21 | 2.27 to 2.67 | 1.12 | 0.37 | 0.987 | F 58% |
| 22 | 2.33 to 2.78 | 1.08 | 0.37 | 0.986 | F 61% |
| 23 | 2.38 to 2.83 | 1.11 | 0.46 | 0.985 | F 62% |
| 24 | 2.49 to 2.89 | 1.10 | 0.30 | 0.984 | F 70% |
| 25 | 2.54 to 3.04 | 1.19 | 0.35 | 0.983 | F 74% |
| 26 | 2.60 to 3.11 | 1.06 | 0.43 | 0.982 | F 73% |
| 27 | 2.74 to 3.17 | 1.14 | 0.41 | 0.982 | F 73% |
| 28 | 2.81 to 3.22 | 1.30 | 0.39 | 0.981 | F 72% |
| 29 | 2.86 to 3.31 | 1.12 | 0.37 | 0.980 | F 70% |
| 30 | 2.99 to 3.35 | 1.08 | 0.36 | 0.979 | F 71% |
| 31 | 3.12 to 3.41 | 1.15 | 0.36 | 0.978 | F 68% |
| 32 | 3.20 to 3.49 | 0.98 | 0.40 | 0.977 | F 67% |
| 33 | 3.22 to 3.56 | 0.97 | 0.26 | 0.976 | F 65% |
| 34 | 3.31 to 3.64 | 0.79 | 0.39 | 0.975 | F 69% |
| 35 | 3.37 to 3.82 | 0.90 | 0.34 | 0.973 | F 70% |
| 36 | 3.44 to 3.90 | 0.81 | 0.36 | 0.972 | F 72% |
| 37 | 3.56 to 3.94 | 0.71 | 0.27 | 0.970 | F 69% |
| 38 | 3.65 to 4.01 | 0.64 | 0.26 | 0.969 | F 67% |
| 39 | 3.82 to 4.13 | 0.50 | 0.37 | 0.967 | F 64% |
| 40 | 3.90 to 4.24 | 0.67 | 0.22 | 0.966 | F 67% |
| 41 | 3.99 to 4.28 | 0.61 | 0.22 | 0.964 | F 66% |
| 42 | 4.07 to 4.38 | 0.30 | 0.24 | 0.963 | F 68% |
| 43 | 4.18 to 4.43 | 0.19 | 0.29 | 0.962 | F 70% |
| 44 | 4.24 to 4.54 | 0.11 | 0.38 | 0.961 | F 70% |
| 45 | 4.27 to 4.60 | 0.08 | 0.29 | 0.959 | F 70% |
| 46 | 4.34 to 4.72 | 0.31 | 0.33 | 0.957 | F 73% |
| 47 | 4.41 to 4.77 | 0.34 | 0.33 | 0.956 | F 75% |
| 48 | 4.51 to 4.83 | 0.36 | 0.29 | 0.955 | F 74% |
| 49 | 4.58 to 4.88 | 0.46 | 0.25 | 0.954 | F 73% |
| 50 | 4.64 to 5.06 | 0.75 | 0.32 | 0.952 | F 72% |
| 51 | 4.67 to 5.17 | 0.60 | 0.39 | 0.950 | F 73% |
| 52 | 4.84 to 5.21 | 0.38 | 0.16 | 0.948 | F 79% |
| 53 | 4.86 to 5.29 | 0.41 | 0.20 | 0.947 | F 78% |
| 54 | 5.02 to 5.36 | 0.29 | 0.13 | 0.945 | F 80% |
| 55 | 5.08 to 5.51 | 0.50 | 0.23 | 0.941 | F 79% |
| 56 | 5.22 to 5.60 | 0.46 | 0.18 | 0.939 | F 79% |
| 57 | 5.37 to 5.63 | 0.52 | 0.24 | 0.937 | F 80% |
| 58 | 5.54 to 5.75 | 0.53 | 0.33 | 0.935 | F 82% |
| 59 | 5.58 to 5.78 | 0.57 | 0.24 | 0.933 | F 85% |
| 60 | 5.73 to 5.88 | 0.38 | 0.24 | 0.931 | F 85% |
| 61 | 5.76 to 5.96 | 0.34 | 0.26 | 0.930 | F 84% |
| 62 | 5.83 to 6.01 | 0.46 | 0.30 | 0.928 | F 84% |
| 63 | 5.88 to 6.06 | 0.54 | 0.20 | 0.927 | F 84% |
| 64 | 5.97 to 6.16 | 0.63 | 0.23 | 0.925 | F 85% |
| 65 | 6.04 to 6.32 | 0.67 | 0.16 | 0.922 | F 87% |
| 66 | 6.18 to 6.38 | 0.77 | 0.15 | 0.920 | F 89% |
| 67 | 6.22 to 6.46 | 0.84 | 0.21 | 0.918 | F 89% |
| 68 | 6.34 to 6.53 | 0.85 | 0.15 | 0.916 | F 89% |
| 69 | 6.52 to 6.66 | 0.77 | 0.17 | 0.912 | F 93% |
| 70 | 6.58 to 6.72 | 0.76 | 0.19 | 0.911 | F 94% |
| 71 | 6.70 to 7.00 | 0.58 | 0.23 | 0.907 | F 90% |
| 72 | 6.78 to 7.04 | 0.62 | 0.19 | 0.904 | F 91% |
| 73 | 6.92 to 7.33 | 0.67 | 0.12 | 0.899 | F 93% |
| 74 | 7.04 to 7.37 | 0.59 | 0.15 | 0.897 | F 92% |
| 75 | 7.11 to 7.49 | 0.63 | 0.25 | 0.894 | F 87% |
| 76 | 7.19 to 7.58 | 0.73 | 0.24 | 0.891 | F 88% |
| 77 | 7.29 to 7.62 | 0.69 | 0.22 | 0.889 | F 88% |
| 78 | 7.40 to 7.68 | 0.67 | 0.11 | 0.886 | F 90% |
| 79 | 7.64 to 7.80 | 0.49 | 0.09 | 0.882 | F 86% |
| 80 | 7.71 to 7.88 | 0.53 | 0.08 | 0.879 | F 85% |
| 81 | 7.80 to 8.00 | 0.54 | 0.06 | 0.876 | F 84% |
| 82 | 7.99 to 8.14 | 0.49 | 0.07 | 0.872 | F 86% |
| 83 | 8.07 to 8.22 | 0.50 | 0.04 | 0.870 | F 87% |
| 84 | 9.19 to 9.26 | 1.47 | 0.05 | 0.837 | F 98% |
| 85 | 9.36 to 9.48 | 1.05 | 0.10 | 0.831 | F 95% |
| 86 | 9.37 to 9.50 | 1.01 | 0.06 | 0.830 | F 95% |
| 87 | 9.47 to 9.60 | 1.29 | 0.16 | 0.827 | F 96% |
| 88 | 9.48 to 9.63 | 1.30 | 0.14 | 0.825 | F 96% |
| 89 | 9.63 to 9.73 | 1.08 | 0.10 | 0.822 | F 94% |
| 90 | 9.65 to 9.76 | 1.11 | 0.13 | 0.821 | F 94% |
| 91 | 9.71 to 9.83 | 1.09 | 0.12 | 0.819 | F 93% |
| 92 | 9.76 to 9.91 | 1.08 | 0.18 | 0.817 | F 94% |
| 93 | 9.78 to 10.06 | 1.09 | 0.17 | 0.815 | F 94% |
| 94 | 9.82 to 10.11 | 1.05 | 0.17 | 0.813 | F 93% |
| 95 | 10.11 to 10.93 | 0.35 | 0.35 | 0.791 | F 89% |
| 96 | 10.40 to 11.36 | 0.37 | 0.34 | 0.783 | F 91% |
| 97 | 10.55 to 11.62 | 0.23 | 0.14 | 0.777 | F 90% |
| 98 | 10.72 to 12.09 | 0.51 | 0.34 | 0.758 | F 92% |
| 99 | 11.71 to 12.51 | 0.53 | 0.52 | 0.738 | F 92% |
| 100 | 12.17 to 12.85 | 0.17 | 0.24 | 0.725 | F 91% |
| 101 | 12.35 to 13.02 | 0.04 | 0.22 | 0.716 | F 90% |
| 102 | 12.68 to 13.54 | −0.66 | 0.71 | 0.699 | F 85% |
| 103 | 12.94 to 13.80 | 0.08 | 0.54 | 0.691 | F 91% |
| 104 | 13.80 to 14.35 | −0.67 | 0.24 | 0.666 | F 86% |
| 105 | 14.14 to 14.66 | −0.63 | 0.24 | 0.655 | F 87% |
| 106 | 14.23 to 14.78 | −0.65 | 0.22 | 0.649 | F 87% |
| 107 | 14.62 to 14.98 | −0.44 | 0.17 | 0.640 | F 90% |
| 108 | 15.43 to 16.15 | −0.28 | 0.06 | 0.604 | F 89% |
| 109 | 15.63 to 16.27 | −0.20 | 0.08 | 0.598 | F 90% |
| 110 | 15.65 to 16.37 | −0.21 | 0.05 | 0.595 | F 89% |
| 111 | 16.01 to 16.46 | −0.28 | 0.05 | 0.586 | F 87% |

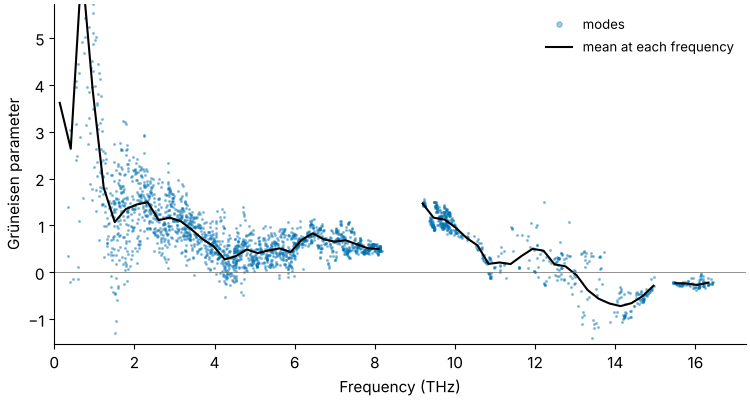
The volume Grüneisen parameters of 2,500 modes of S59 picked at random from the mesh, of which 23 lie outside the plot. A positive one softens as the crystal swells. Modes with a negative one hold 9.1% of the heat capacity at 300 K.

#### Expansion to first order

Warming at a fixed cell builds up a thermal pressure, positive in compression, whose slope with temperature is Σ c·γᵢ/V over the modes, where c is a mode's heat capacity. Letting the cell yield turns that into α = S·Σ c·γ/V. At 300 K, Cv = 2.6965 k per atom and V = 16.079 Å³ per atom, so Cv/V = 2.3154 MPa/K.

| Direction | γ, weighted by heat capacity | Thermal pressure's slope (MPa/K) | α (10⁻⁶/K) |
| --- | --- | --- | --- |
| xx | 1.234 | 2.856 | 50.26 |
| yy | 0.557 | 1.290 | 4.21 |
| zz | 0.860 | 1.990 | 20.48 |
| yz | 0.042 | 0.096 | 17.99 |
| xz | 0.110 | 0.254 | 37.57 |
| xy | 0.003 | 0.007 | 3.15 |

The first three add up to a volume coefficient of 74.9×10⁻⁶/K, and the shears are engineering strains. The tensor's principal values are −0.8, 15.9, 59.9×10⁻⁶/K. Zero-point motion alone swells the static cell by 0.69% in volume. The heat capacity at constant pressure adds T·V·α·C·α, which is 0.0702 k per atom at 300 K.

| T (K) | γ = αBV/Cv | α along a (10⁻⁶/K) | along b | along c | α volume | Volume over the static one (%) | Cp (J/(K mol of atoms)) |
| --- | --- | --- | --- | --- | --- | --- | --- |
| 30 | 1.997 | 24.37 | 4.08 | −2.16 | 25.67 | 0.728 | 3.489 |
| 40 | 1.694 | 29.60 | 5.00 | −1.49 | 33.09 | 0.757 | 5.307 |
| 50 | 1.503 | 33.48 | 5.84 | −0.75 | 39.05 | 0.793 | 7.065 |
| 75 | 1.250 | 39.87 | 7.78 | 1.12 | 50.12 | 0.906 | 10.924 |
| 100 | 1.132 | 43.72 | 9.38 | 2.79 | 57.83 | 1.041 | 13.948 |
| 125 | 1.063 | 46.14 | 10.60 | 4.11 | 63.19 | 1.193 | 16.266 |
| 150 | 1.017 | 47.67 | 11.47 | 5.10 | 66.90 | 1.356 | 18.043 |
| 200 | 0.959 | 49.30 | 12.53 | 6.38 | 71.31 | 1.703 | 20.482 |
| 250 | 0.925 | 50.05 | 13.10 | 7.11 | 73.62 | 2.066 | 22.002 |
| 300 | 0.905 | 50.43 | 13.42 | 7.54 | 74.94 | 2.437 | 23.004 |
| 350 | 0.891 | 50.65 | 13.63 | 7.82 | 75.76 | 2.814 | 23.705 |
| 400 | 0.882 | 50.78 | 13.76 | 8.01 | 76.29 | 3.194 | 24.222 |
| 450 | 0.875 | 50.87 | 13.85 | 8.14 | 76.66 | 3.577 | 24.621 |
| 500 | 0.870 | 50.93 | 13.92 | 8.24 | 76.93 | 3.961 | 24.944 |

Under 30 K the mesh is too coarse for the few modes that count. By 600 K the strain from warming has passed 1.7% in the mean or 3% in one direction, and a theory of first order gives no value.

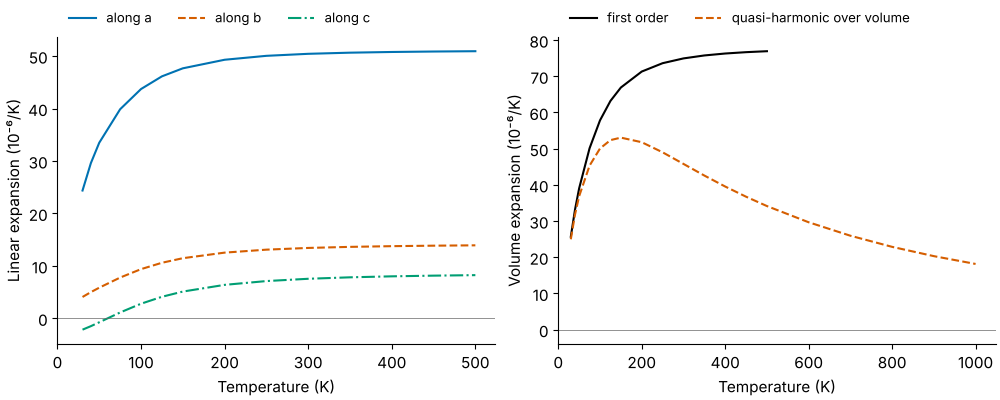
The coefficients of thermal expansion of S59, along the conventional cell's axes to first order (left) and of its volume (right). The first-order curves end before the strain from warming passes 1.7% in the mean or 3% in one direction. The quasi-harmonic curve ends where its least free energy leaves the volumes in the fit, or at 1,000 K.

#### The quasi-harmonic approximation over volume

At each of these volumes the cell's shape and the atoms were relaxed in the static potential, and the phonons were calculated again. Energies are in meV per atom, the static one being measured from the static minimum.

| Change (%) | Volume (Å³/atom) | Static energy | Static pressure (GPa) | Lowest mode (THz) | Mean (THz) | Phonons' free energy at 0 K | 300 K | 600 K | 900 K | In the fit |
| --- | --- | --- | --- | --- | --- | --- | --- | --- | --- | --- |
| 0.0 | 16.079 | 0.00 | 0.000 | 0.45i | 6.228 | 38.64 | −13.83 | −141.62 | −308.53 | yes |
| 1.0 | 16.240 | 0.14 | −0.270 | 0.45i | 6.191 | 38.41 | −14.65 | −143.19 | −310.85 | yes |
| 2.0 | 16.401 | 0.53 | −0.514 | 0.44i | 6.162 | 38.23 | −15.32 | −144.48 | −312.77 | yes |
| 3.5 | 16.642 | 1.56 | −0.840 | 0.41i | 6.129 | 38.02 | −16.07 | −145.95 | −314.97 | yes |
| 5.0 | 16.883 | 3.05 | −1.147 | 0.38i | 6.110 | 37.90 | −16.32 | −146.47 | −315.77 | yes |
| 7.0 | 17.205 | 5.75 | −1.527 | 0.38i | 6.067 | 37.64 | −17.14 | −148.06 | −318.15 | no |
| 9.5 | 17.607 | 10.14 | −1.962 | 0.36i | 6.017 | 37.33 | −18.09 | −149.90 | −320.89 | no |

The scan's 2 volumes below the static one aren't shown, and the fit uses 1 of them.

Modes that are imaginary or under 0.1 THz are left out of the sums, and take their entropy with them. So the fit uses the longest run of volumes round the static one in which a real lowest mode keeps a third of its frequency, the share that is left out changes by under 0.05%, the cell relaxed, and the results lie on smooth curves.

The static energy is fitted by a third-order Birch–Murnaghan curve, which gives the calculated pressures within 0.02 GPa, and the phonons' free energy by a parabola, which misses it at 300 K by at most 0.146 meV per atom. Their sum F is least at the equilibrium volume. There B = V·∂²F/∂V², α = (∂s/∂V)/B with s the entropy, and Cp = Cv + T·V·B·α².

| T (K) | Volume (Å³/atom) | B (GPa) | α volume (10⁻⁶/K) | The same to first order | Cp (J/(K mol of atoms)) |
| --- | --- | --- | --- | --- | --- |
| 0 | 16.1942 | 29.3 | 0.0 | 0.0 | 0.000 |
| 50 | 16.2096 | 29.7 | 36.9 | 39.0 | 7.129 |
| 75 | 16.2265 | 30.2 | 45.3 | 50.1 | 10.974 |
| 100 | 16.2461 | 30.7 | 50.1 | 57.8 | 13.974 |
| 125 | 16.2668 | 31.2 | 52.4 | 63.2 | 16.260 |
| 150 | 16.2883 | 31.8 | 53.1 | 66.9 | 17.997 |
| 200 | 16.3312 | 33.0 | 51.8 | 71.3 | 20.346 |
| 250 | 16.3725 | 34.2 | 49.0 | 73.6 | 21.768 |
| 300 | 16.4113 | 35.5 | 45.8 | 74.9 | 22.668 |
| 350 | 16.4477 | 36.9 | 42.6 | 75.8 | 23.263 |
| 400 | 16.4815 | 38.2 | 39.5 | 76.3 | 23.673 |
| 450 | 16.5128 | 39.6 | 36.7 | 76.7 | 23.964 |
| 500 | 16.5422 | 41.0 | 34.1 | 76.9 | 24.176 |
| 600 | 16.5948 | 43.9 | 29.7 | none | 24.456 |
| 700 | 16.6411 | 46.9 | 26.0 | none | 24.623 |
| 800 | 16.6817 | 49.9 | 22.9 | none | 24.729 |
| 900 | 16.7176 | 53.0 | 20.3 | none | 24.799 |
| 1000 | 16.7497 | 56.0 | 18.2 | none | 24.847 |

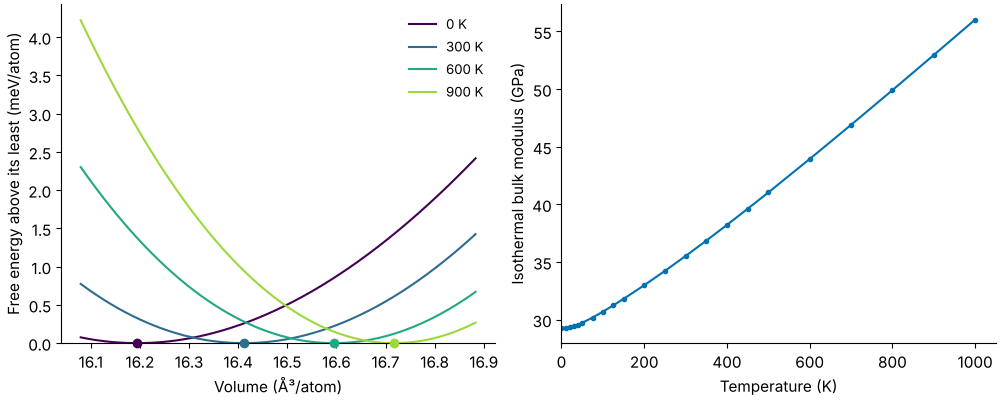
The fitted quasi-harmonic free energy of S59 against volume, each curve measured from its own lowest value, with a dot on each minimum that lies inside the range (left). The bulk modulus is the curvature at the minimum (right). Volumes below the static one aren't shown.

#### Error bars

The first-order calculation was repeated with a supercell of 185 atoms, a mesh of 10×4×4 and strains of ±1.0%. Its lowest mode is 0.79i THz. At 300 K the two runs give the following.

| Run | α along a (10⁻⁶/K) | along b | along c | α volume | γ = αBV/Cv | Static B (GPa) | Cp (J/(K mol of atoms)) | Entropy (J/(K mol of atoms)) |
| --- | --- | --- | --- | --- | --- | --- | --- | --- |
| Main | 50.43 | 13.42 | 7.54 | 74.94 | 0.90 | 27.95 | 23.00 | 32.12 |
| Repeated | 50.72 | 16.08 | 9.73 | 77.48 | 0.93 | 27.78 | 22.95 | 31.92 |

The fit over volume was repeated without an outer volume.

| Fit | B (GPa) | α volume (10⁻⁶/K) |
| --- | --- | --- |
| All volumes | 35.52 | 45.79 |
| Without the smallest | 41.12 | 41.67 |
| Without the largest | 28.84 | 62.61 |

| Value | Source | Arithmetic | Change |
| --- | --- | --- | --- |
| Volume expansion, first order (10⁻⁶/K) | supercell, mesh and strain | 77.48 − 74.94 | 2.54 |
| Volume expansion, first order (10⁻⁶/K) | the two theories | 45.79 − 74.94 | −29.15 |
| Volume expansion, quasi-harmonic over volume (10⁻⁶/K) | the two theories | 74.94 − 45.79 | 29.15 |
| Volume expansion, quasi-harmonic over volume (10⁻⁶/K) | the fit's range | 62.61 − 45.79 | 16.82 |
| Grüneisen parameter, αBV/Cv | supercell, mesh and strain | 0.93 − 0.90 | 0.03 |
| Grüneisen parameter, αBV/Cv | the two theories | −29.15 × 0.0121, which is BV/Cv in 10⁶ K | −0.35 |
| Cp (J/(K mol of atoms)) | supercell, mesh and strain | 22.95 − 23.00 | −0.05 |
| Cp (J/(K mol of atoms)) | the expansion's bar | 2 × 29.26/76.50 × 0.58, which is Cp − Cv; 76.50 is the sum of the principal expansions without their signs | 0.44 |
| Vibrational entropy (J/(K mol of atoms)) | supercell, mesh and strain | 31.92 − 32.12 | −0.20 |
| Static bulk modulus (GPa) | supercell, mesh and strain | 27.78 − 27.95 | −0.17 |
| Bulk modulus, quasi-harmonic over volume (GPa) | the fit's range | 28.84 − 35.52 | −6.68 |

A value's bar is the root of the sum of the squares of its changes, and at least one in the last place that is printed.

### The polymorph's values

| At 300 K | Value | Error bar | The bar covers |
| --- | --- | --- | --- |
| Volume expansion, first order (10⁻⁶/K) | 74.9 | ±29.3 | supercell, mesh and strain; the two theories |
| Volume expansion, quasi-harmonic over volume (10⁻⁶/K) | 45.8 | ±33.7 | the two theories; the fit's range |
| Grüneisen parameter, αBV/Cv | 0.90 | ±0.35 | supercell, mesh and strain; the two theories |
| Cp (J/(K mol of atoms)) | 23.00 | ±0.44 | supercell, mesh and strain; the expansion's bar |
| Vibrational entropy (J/(K mol of atoms)) | 32.12 | ±0.20 | supercell, mesh and strain |
| Static bulk modulus (GPa) | 27.9 | ±0.2 | supercell, mesh and strain |
| Bulk modulus, quasi-harmonic over volume (GPa) | 35.5 | ±6.7 | the fit's range |
| Cp (J/(g K)) | 0.424 | ±0.008 | supercell, mesh and strain; the expansion's bar |
| Debye temperature of the hot limit, from the mean square frequency (K) | 458 | not calculated | nothing |

The linear expansion of S59 at 300 K, to first order and in 10⁻⁶/K, is:

| Run | Along a | Along b | Along c | Least principal value | Middle | Greatest |
| --- | --- | --- | --- | --- | --- | --- |
| Main | 50.4 | 13.4 | 7.5 | −0.8 | 15.9 | 59.9 |
| Repeated with other settings | 50.7 | 16.1 | 9.7 | 8.9 | 11.7 | 56.8 |

As a test, six supercells were drawn from the harmonic phonons' own distribution of displacements, with zero-point motion. This is the rms force that the harmonic constants miss in them, as a share of the whole, at the first of 100, 300 and 600 K where it passes 40%. A large share need not shift an element's mean frequency much.

| T (K) | All atoms of S59 | F | Ge | Np |
| --- | --- | --- | --- | --- |
| 300 | 60% | 60% | 78% | 36% |

No bar covers anharmonicity beyond the quasi-harmonic level or the functional's error. Over all directions, the two runs' linear expansions of S59 differ by up to 33.1 × 10⁻⁶/K, or 55% of the range of the main run's principal values, so the anisotropy isn't resolved. For these phonons DFT's structure of S59 was relaxed afresh in PET-OMat, which changed it by 6.8% in volume and up to 0.16 Å in an atom's place. The phonons are those of the result, which can differ from the search's structure too. With the force constants interpolated between the supercell's own wave vectors, S59 has imaginary modes down to 0.50i THz, which are left out of any sum that meets them. At q = (−1/6, −1/12, −1/12) in the conventional cell's reciprocal axes, interpolation gives 0.50i THz, and a supercell that holds that wave vector gives 0.30 THz. So that mode is an artefact of the interpolation. False softness tends to overstate the atoms' thermal motion, and makes other values that hang on the lowest modes less sure. The potential has no spins, so magnetic order, its heat capacity and its coupling to the lattice are left out. In S59 60% of the rms force at 300 K isn't harmonic, so its values at that temperature and above are rough. No separate long-range electric term is added to the phonons, so the splitting of longitudinal from transverse optical modes is missing at Γ and rough near it. Values above room temperature assume that the phase survives.

The route over volume fits a parabola to the phonons' free energy and entropy. On the same volumes, other polynomials give:

| T (K) | Fit | Volume expansion (10⁻⁶/K) | Bulk modulus (GPa) |
| --- | --- | --- | --- |
| 400 | Parabola, as above | 39.5 | 38.2 |
| 400 | Cubic | 34.9 | 47.9 |
| 400 | Quartic | 30.1 | 53.1 |



The quasi-harmonic bulk modulus rises on warming here, which is suspect. The scan over volume keeps the shape of least static energy at each volume, and not that of least free energy. In another structure, where that was tested by freeing all six strains, it had left the expansion above 300 K too low. So the quasi-harmonic values are rough, most of all when hot.

## Inelastic neutron scattering of polymorph S59

The potential here is PET-OMat (pet-omat-s v1.0.0), an open one that learned PBE and covers these elements. It has no spin–orbit coupling, and no bar covers that. Np is given a mass of 237.05, and the heat and damage of radioactive decay are left out.

A neutron that creates a phonon loses that phonon's energy, so the scattering at each momentum transfer Q maps the spectrum. For one mode of angular frequency ω and eigenvector e, the strength is |Σ b·exp(−Q·U·Q/2)·(Q·e)/√m|²·(n + 1)·ħ/(2ω). Σ runs over the primitive cell's N atoms, b is the natural element's coherent scattering length in pymatgen's table, U the atom's mean square displacement, m its mass and n the mode's occupation. The dynamical matrix is taken at Q with the atoms' positions in its phases, so e already holds the phase factor through which the atoms interfere. S(Q, E) is the sum of the strengths in an energy bin, averaged over the directions of Q, and divided by N and by the bin's width. Modes under 0.1 THz are left out.

### Polymorph S59

The phonons are PET-OMat's, from a supercell of 296 atoms. In each of 40 shells of Q, 0.25 1/Å thick, 100 vectors were drawn at random. The table gives S(Q, E) in thousandths of fm² per meV and atom, averaged over ranges of Q in 1/Å. Empty rows are skipped. Below the optical modes the scattering comes from few of the vectors, and is the least sure. Warming fills the low modes, but its thermal factor also weakens every one-phonon line, so the warm spectrum can lie under the cold one at high energies.

| Energy (meV) | 20 K, Q 0 to 2 | 20 K, Q 2 to 4 | 20 K, Q 4 to 6 | 20 K, Q 6 to 8 | 20 K, Q 8 to 10 | 300 K, Q 2 to 10 |
| --- | --- | --- | --- | --- | --- | --- |
| 0.0 to 1.8 | 6.7 | 45.1 | 88.4 | 258.6 | 333.5 | 769.4 |
| 1.8 to 3.5 | 10.7 | 65.7 | 168.0 | 312.5 | 417.4 | 569.6 |
| 3.5 to 5.3 | 10.5 | 79.3 | 177.8 | 320.2 | 469.8 | 484.6 |
| 5.3 to 7.1 | 7.8 | 88.3 | 207.9 | 377.3 | 518.1 | 453.9 |
| 7.1 to 8.9 | 7.3 | 83.7 | 191.0 | 347.5 | 469.1 | 332.8 |
| 8.9 to 10.6 | 6.6 | 66.6 | 163.5 | 287.8 | 385.8 | 232.3 |
| 10.6 to 12.4 | 4.7 | 59.7 | 139.8 | 250.0 | 330.3 | 157.5 |
| 12.4 to 14.2 | 5.2 | 55.4 | 137.2 | 236.0 | 302.6 | 134.0 |
| 14.2 to 15.9 | 3.3 | 34.6 | 89.5 | 147.0 | 189.1 | 78.6 |
| 15.9 to 17.7 | 3.7 | 42.9 | 101.7 | 169.8 | 229.0 | 87.7 |
| 17.7 to 19.5 | 3.8 | 39.0 | 93.3 | 157.6 | 206.9 | 76.0 |
| 19.5 to 21.2 | 3.6 | 34.3 | 80.6 | 134.7 | 181.9 | 60.2 |
| 21.2 to 23.0 | 2.8 | 24.2 | 57.4 | 93.3 | 126.9 | 40.3 |
| 23.0 to 24.8 | 5.0 | 34.7 | 85.1 | 142.9 | 187.6 | 60.0 |
| 24.8 to 26.6 | 4.4 | 24.9 | 61.4 | 106.4 | 142.2 | 41.3 |
| 26.6 to 28.3 | 4.1 | 20.6 | 50.5 | 80.6 | 115.3 | 32.0 |
| 28.3 to 30.1 | 3.8 | 18.3 | 44.3 | 70.5 | 98.2 | 29.8 |
| 30.1 to 31.9 | 4.6 | 18.0 | 46.4 | 77.0 | 107.0 | 30.8 |
| 31.9 to 33.6 | 4.0 | 17.8 | 42.2 | 73.1 | 98.8 | 25.0 |
| 33.6 to 35.4 | 0.6 | 1.9 | 5.2 | 8.3 | 12.7 | 2.8 |
| 37.2 to 38.9 | 0.8 | 7.4 | 18.3 | 34.8 | 46.2 | 15.1 |
| 38.9 to 40.7 | 4.7 | 27.4 | 71.1 | 122.1 | 167.0 | 52.5 |
| 40.7 to 42.5 | 1.4 | 6.5 | 17.7 | 33.1 | 44.7 | 12.9 |
| 42.5 to 44.3 | 0.6 | 3.2 | 8.0 | 14.3 | 20.5 | 5.6 |
| 44.3 to 46.0 | 0.9 | 4.5 | 12.6 | 19.0 | 28.9 | 7.0 |
| 46.0 to 47.8 | 0.4 | 2.8 | 5.8 | 10.6 | 14.2 | 3.7 |
| 47.8 to 49.6 | 0.4 | 2.1 | 5.8 | 9.5 | 13.1 | 3.4 |
| 49.6 to 51.3 | 0.6 | 3.5 | 9.8 | 13.1 | 23.0 | 5.6 |
| 51.3 to 53.1 | 1.0 | 4.9 | 13.4 | 19.3 | 28.3 | 7.4 |
| 53.1 to 54.9 | 0.5 | 2.4 | 6.3 | 9.9 | 16.2 | 3.7 |
| 54.9 to 56.6 | 0.5 | 2.8 | 7.1 | 12.1 | 16.4 | 3.9 |
| 56.6 to 58.4 | 0.4 | 1.7 | 4.2 | 6.7 | 10.4 | 2.1 |
| 58.4 to 60.2 | 1.1 | 4.0 | 10.9 | 16.6 | 25.9 | 5.0 |
| 60.2 to 62.0 | 1.0 | 3.9 | 10.2 | 16.1 | 25.9 | 5.1 |
| 62.0 to 63.7 | 0.0 | 0.0 | 0.1 | 0.1 | 0.1 | 0.0 |
| 63.7 to 65.5 | 0.6 | 3.3 | 8.4 | 13.4 | 18.0 | 4.0 |
| 65.5 to 67.3 | 0.9 | 4.3 | 11.3 | 17.7 | 26.0 | 5.2 |
| 67.3 to 69.0 | 0.4 | 1.4 | 3.6 | 6.3 | 8.0 | 1.7 |

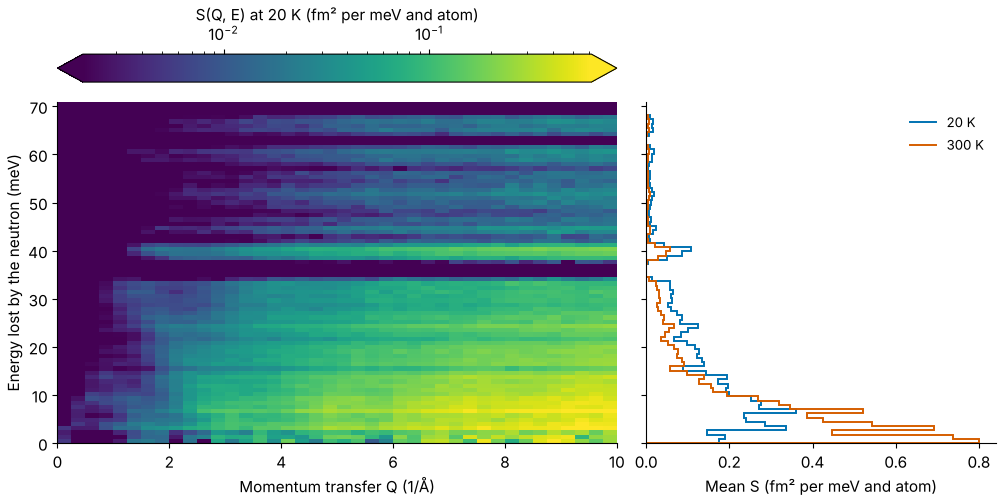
The coherent one-phonon scattering by a powder of S59 at 20 K (left, on a logarithmic scale), and its mean over Q from 2 to 10 1/Å at two temperatures (right). The speckle comes from sampling 100 vectors in each shell of Q.

These are the peaks of the mean spectrum at 20 K. A peak is a bin, 0.89 meV wide, that stands over three combined standard errors above the dip between it and any higher one. The search starts after the first bin that lies wholly above 0.1 THz, and at most the ten highest are listed.

| Energy (meV) | THz | S (fm² per meV and atom) | Standard error of S over ten batches of directions |
| --- | --- | --- | --- |
| 3.1 | 0.75 | 0.3368 | ±0.0050 |
| 6.6 | 1.60 | 0.3602 | ±0.0034 |
| 13.7 | 3.32 | 0.1938 | ±0.0019 |
| 16.4 | 3.96 | 0.1380 | ±0.0016 |
| 24.3 | 5.88 | 0.1248 | ±0.0014 |
| 31.4 | 7.60 | 0.0643 | ±0.0015 |
| 40.3 | 9.74 | 0.1077 | ±0.0008 |
| 44.7 | 10.81 | 0.0232 | ±0.0007 |
| 51.8 | 12.52 | 0.0188 | ±0.0005 |
| 60.6 | 14.66 | 0.0189 | ±0.0006 |

### Limits

As a test, six supercells were drawn from the harmonic phonons' own distribution of displacements, with zero-point motion. This is the rms force that the harmonic constants miss in them, as a share of the whole, at the first of 100, 300 and 600 K where it passes 40%. A large share need not shift an element's mean frequency much.

| T (K) | All atoms of S59 | F | Ge | Np |
| --- | --- | --- | --- | --- |
| 300 | 60% | 60% | 78% | 36% |

The bars cover the sampling alone. Incoherent scattering, absorption, scattering by several phonons and the modes' widths are left out, as is which Q and E an instrument can reach. For these phonons DFT's structure of S59 was relaxed afresh in PET-OMat, which changed it by 6.8% in volume and up to 0.16 Å in an atom's place. The phonons are those of the result, which can differ from the search's structure too. With the force constants interpolated between the supercell's own wave vectors, S59 has imaginary modes down to 0.50i THz, which are left out of any sum that meets them. At q = (−1/6, −1/12, −1/12) in the conventional cell's reciprocal axes, interpolation gives 0.50i THz, and a supercell that holds that wave vector gives 0.30 THz. So that mode is an artefact of the interpolation. False softness tends to overstate the atoms' thermal motion, and makes other values that hang on the lowest modes less sure. In S59 60% of the rms force at 300 K isn't harmonic, so its values at that temperature and above are rough. No separate long-range electric term is added to the phonons, so the splitting of longitudinal from transverse optical modes is missing at Γ and rough near it. The potential has no spins, and magnetic scattering is left out.

## Local structure and the atoms' vibrations of polymorph S59

The potential here is PET-OMat (pet-omat-s v1.0.0), an open one that learned PBE and covers these elements. It has no spin–orbit coupling, and no bar covers that. Np is given a mass of 237.05, and the heat and damage of radioactive decay are left out.

Total scattering and X-ray absorption fine structure see distances between atoms, blurred by vibration. Neighbours tend to move together, so the blur is less than their separate motions would give. For two atoms joined by the unit vector d, the mean square relative displacement is σ² = d·U₁·d + d·U₂·d − 2⟨(d·u₁)(d·u₂)⟩, where U is an atom's own mean square displacement and the last term is summed over all the phonons with their phases.

### Polymorph S59

The phonons are PET-OMat's, from a supercell of 296 atoms and a mesh of 12×6×6 wave vectors. Distances are those of its static structure, with no thermal expansion.

#### Near contacts

Each row is a set of contacts that symmetry makes equal, in the first shell of its two elements. Two elements are listed if their shortest distance is within 1.25 times the larger of their nearest-neighbour distances. A shell ends at the widest gap in their distances that begins within 1.35 times the shortest. σ² is in Å². The last column is the share of the two atoms' separate motion at 300 K that their moving together removes.

| Pair | Length (Å) | In the primitive cell | σ² at 20 K | σ² at 100 K | σ² at 200 K | σ² at 300 K | σ² at 450 K | σ² at 600 K | Correlation |
| --- | --- | --- | --- | --- | --- | --- | --- | --- | --- |
| Ge–F | 1.856 | 1 | 0.0025 | 0.0028 | 0.0033 | 0.0041 | 0.0055 | 0.0070 | 91% |
| Ge–F | 1.861 | 1 | 0.0026 | 0.0030 | 0.0038 | 0.0048 | 0.0065 | 0.0083 | 89% |
| Ge–F | 1.864 | 1 | 0.0027 | 0.0031 | 0.0039 | 0.0050 | 0.0069 | 0.0088 | 89% |
| Ge–F | 1.871 | 1 | 0.0028 | 0.0035 | 0.0046 | 0.0061 | 0.0084 | 0.0109 | 87% |
| Ge–F | 1.946 | 1 | 0.0031 | 0.0034 | 0.0042 | 0.0053 | 0.0073 | 0.0094 | 87% |
| Ge–F | 1.948 | 1 | 0.0031 | 0.0033 | 0.0041 | 0.0051 | 0.0070 | 0.0090 | 87% |
| Ge–F | 1.950 | 1 | 0.0031 | 0.0034 | 0.0042 | 0.0054 | 0.0074 | 0.0095 | 87% |
| Ge–F | 1.951 | 1 | 0.0031 | 0.0033 | 0.0041 | 0.0052 | 0.0071 | 0.0091 | 87% |
| Ge–F | 2.131 | 1 | 0.0063 | 0.0120 | 0.0210 | 0.0306 | 0.0451 | 0.0599 | 39% |
| Ge–F | 2.152 | 1 | 0.0069 | 0.0143 | 0.0256 | 0.0373 | 0.0553 | 0.0734 | 35% |
| Ge–F | 2.160 | 1 | 0.0071 | 0.0148 | 0.0266 | 0.0389 | 0.0577 | 0.0765 | 28% |
| Ge–F | 2.188 | 1 | 0.0080 | 0.0186 | 0.0341 | 0.0501 | 0.0744 | 0.0989 | 23% |
| Np–F | 2.057 | 1 | 0.0019 | 0.0019 | 0.0021 | 0.0024 | 0.0030 | 0.0037 | 93% |
| Np–F | 2.057 | 1 | 0.0019 | 0.0019 | 0.0021 | 0.0024 | 0.0030 | 0.0037 | 93% |
| Np–F | 2.059 | 1 | 0.0019 | 0.0020 | 0.0021 | 0.0024 | 0.0031 | 0.0038 | 93% |
| Np–F | 2.059 | 1 | 0.0019 | 0.0019 | 0.0021 | 0.0024 | 0.0030 | 0.0038 | 93% |
| Np–F | 2.167 | 1 | 0.0031 | 0.0045 | 0.0067 | 0.0092 | 0.0132 | 0.0173 | 73% |
| Np–F | 2.176 | 1 | 0.0031 | 0.0042 | 0.0062 | 0.0085 | 0.0121 | 0.0159 | 74% |
| Np–F | 2.179 | 1 | 0.0031 | 0.0041 | 0.0060 | 0.0082 | 0.0117 | 0.0153 | 75% |
| Np–F | 2.187 | 1 | 0.0031 | 0.0040 | 0.0057 | 0.0077 | 0.0110 | 0.0143 | 76% |
| Np–F | 2.243 | 1 | 0.0030 | 0.0031 | 0.0039 | 0.0050 | 0.0069 | 0.0089 | 80% |
| Np–F | 2.244 | 1 | 0.0029 | 0.0031 | 0.0039 | 0.0050 | 0.0068 | 0.0088 | 81% |
| Np–F | 2.249 | 1 | 0.0030 | 0.0032 | 0.0040 | 0.0051 | 0.0071 | 0.0091 | 81% |
| Np–F | 2.250 | 1 | 0.0030 | 0.0032 | 0.0040 | 0.0052 | 0.0072 | 0.0093 | 81% |
| Np–F | 2.262 | 1 | 0.0030 | 0.0033 | 0.0041 | 0.0054 | 0.0075 | 0.0096 | 77% |
| Np–F | 2.263 | 1 | 0.0031 | 0.0033 | 0.0042 | 0.0054 | 0.0075 | 0.0098 | 78% |
| Np–F | 2.264 | 1 | 0.0030 | 0.0033 | 0.0042 | 0.0054 | 0.0076 | 0.0098 | 76% |
| Np–F | 2.265 | 1 | 0.0031 | 0.0033 | 0.0042 | 0.0055 | 0.0076 | 0.0099 | 78% |
| Np–F | 2.276 | 1 | 0.0031 | 0.0035 | 0.0047 | 0.0062 | 0.0086 | 0.0112 | 70% |
| Np–F | 2.277 | 1 | 0.0032 | 0.0036 | 0.0047 | 0.0063 | 0.0088 | 0.0114 | 70% |
| Np–F | 2.279 | 1 | 0.0032 | 0.0036 | 0.0047 | 0.0062 | 0.0087 | 0.0113 | 72% |
| Np–F | 2.280 | 1 | 0.0032 | 0.0036 | 0.0047 | 0.0063 | 0.0088 | 0.0114 | 71% |
| Np–F | 2.296 | 1 | 0.0033 | 0.0038 | 0.0052 | 0.0069 | 0.0097 | 0.0127 | 67% |
| Np–F | 2.297 | 1 | 0.0033 | 0.0038 | 0.0052 | 0.0069 | 0.0097 | 0.0127 | 66% |
| Np–F | 2.299 | 1 | 0.0033 | 0.0038 | 0.0052 | 0.0069 | 0.0098 | 0.0128 | 66% |
| Np–F | 2.301 | 1 | 0.0034 | 0.0038 | 0.0052 | 0.0070 | 0.0099 | 0.0129 | 67% |
| Np–F | 2.319 | 1 | 0.0033 | 0.0038 | 0.0051 | 0.0068 | 0.0097 | 0.0126 | 66% |
| Np–F | 2.320 | 1 | 0.0033 | 0.0038 | 0.0051 | 0.0069 | 0.0097 | 0.0126 | 67% |
| Np–F | 2.321 | 1 | 0.0034 | 0.0038 | 0.0052 | 0.0070 | 0.0099 | 0.0129 | 68% |
| Np–F | 2.323 | 1 | 0.0034 | 0.0038 | 0.0052 | 0.0070 | 0.0099 | 0.0129 | 67% |
| Np–F | 2.333 | 1 | 0.0033 | 0.0041 | 0.0058 | 0.0079 | 0.0113 | 0.0147 | 79% |
| Np–F | 2.339 | 1 | 0.0033 | 0.0041 | 0.0059 | 0.0081 | 0.0115 | 0.0151 | 79% |
| Np–F | 2.342 | 1 | 0.0034 | 0.0043 | 0.0063 | 0.0086 | 0.0124 | 0.0162 | 78% |
| Np–F | 2.346 | 1 | 0.0034 | 0.0044 | 0.0064 | 0.0088 | 0.0126 | 0.0165 | 77% |
| Np–F | 2.349 | 1 | 0.0035 | 0.0041 | 0.0058 | 0.0078 | 0.0112 | 0.0146 | 62% |
| Np–F | 2.350 | 1 | 0.0035 | 0.0042 | 0.0059 | 0.0080 | 0.0113 | 0.0148 | 62% |
| Np–F | 2.355 | 1 | 0.0036 | 0.0043 | 0.0060 | 0.0082 | 0.0117 | 0.0153 | 62% |
| Np–F | 2.357 | 1 | 0.0035 | 0.0042 | 0.0060 | 0.0081 | 0.0115 | 0.0151 | 59% |

Where a shell is narrow, a measurement sees its thermal σ² and the static variance of its lengths added together. By kind, and split at any gap of over 0.2 Å, these are:

| Pair | Contacts in the primitive cell | Mean length (Å) | Static variance (Å²) | Thermal σ² at 20 K (Å²) | At 300 K | Range of lengths (Å) | Range of σ² at 300 K |
| --- | --- | --- | --- | --- | --- | --- | --- |
| Ge–F | 12 | 1.990 | 0.0155 | 0.0043 | 0.0165 | 1.856 to 2.188 | 0.0041 to 0.0501 |
| Np–F | 36 | 2.259 | 0.0076 | 0.0031 | 0.0064 | 2.057 to 2.357 | 0.0024 to 0.0092 |

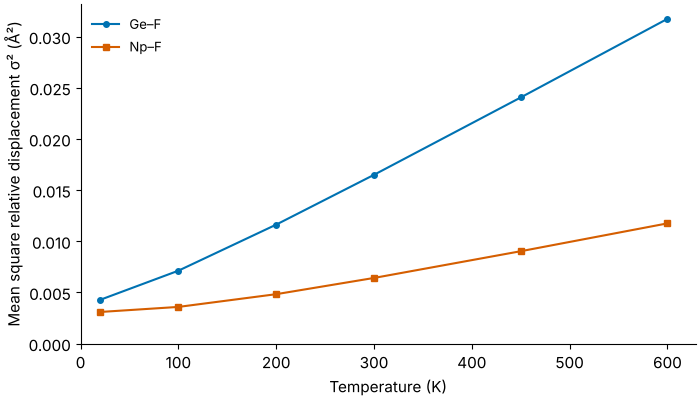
The mean σ² of each kind of near contact in S59. A stiff bond has a small value that rises slowly.

#### Pair distribution

Every pair within 13.5 Å adds a Gaussian of variance σ² at its distance. With ρᵢⱼ(r) the pairs of two elements per Å and per atom, each counted from both of its atoms, ρ the atoms per Å³ and w an element's weight, G(r) = Σ wᵢ·wⱼ·ρᵢⱼ(r)/(⟨w⟩²·r) − 4πr·ρ. Here ρ = 1/16.079. For X-rays w is taken as the atomic number, and for neutrons it is the natural element's scattering length in pymatgen's table. At 300 K, in 1/Å²:

| r (Å) | X-rays | neutrons |
| --- | --- | --- |
| 1.20 | −0.94 | −0.94 |
| 1.30 | −1.02 | −1.01 |
| 1.40 | −1.09 | −1.09 |
| 1.50 | −1.17 | −1.17 |
| 1.60 | −1.24 | −1.23 |
| 1.70 | −1.28 | −1.24 |
| 1.80 | −1.07 | −0.76 |
| 1.90 | −0.81 | −0.21 |
| 2.00 | −0.31 | −0.04 |
| 2.10 | 0.33 | 0.24 |
| 2.20 | 1.92 | 1.56 |
| 2.30 | 3.28 | 2.71 |
| 2.40 | 0.57 | 0.47 |
| 2.50 | −1.32 | −0.77 |
| 2.60 | −1.58 | −0.26 |
| 2.70 | −1.48 | 0.55 |
| 2.80 | −1.48 | 0.76 |
| 2.90 | −1.60 | 0.42 |
| 3.00 | −1.76 | −0.08 |
| 3.10 | −1.92 | −0.54 |
| 3.20 | −2.05 | −0.89 |
| 3.30 | −2.16 | −1.14 |
| 3.40 | −2.23 | −1.30 |
| 3.50 | −2.23 | −1.36 |
| 3.60 | −2.10 | −1.27 |
| 3.70 | −1.81 | −1.01 |
| 3.80 | −1.45 | −0.66 |
| 3.90 | −1.11 | −0.30 |
| 4.00 | −0.72 | 0.06 |
| 4.10 | 0.26 | 0.63 |
| 4.20 | 1.80 | 1.25 |
| 4.30 | 3.55 | 1.45 |
| 4.40 | 8.11 | 1.96 |
| 4.50 | 9.87 | 2.05 |
| 4.60 | 3.30 | 0.75 |
| 4.70 | −0.05 | 0.03 |
| 4.80 | −0.38 | −0.09 |
| 4.90 | −0.21 | −0.11 |
| 5.00 | 0.44 | −0.11 |
| 5.10 | 1.99 | 0.07 |
| 5.20 | 3.52 | 0.43 |
| 5.30 | 2.79 | 0.56 |
| 5.40 | 0.46 | 0.34 |
| 5.50 | −1.19 | 0.04 |
| 5.60 | −1.90 | −0.17 |
| 5.70 | −2.13 | −0.29 |
| 5.80 | −2.19 | −0.36 |
| 5.90 | −2.25 | −0.44 |
| 6.00 | −2.37 | −0.58 |
| 6.10 | −2.60 | −0.81 |
| 6.20 | −2.77 | −1.02 |
| 6.30 | −2.68 | −1.02 |
| 6.40 | −2.27 | −0.76 |
| 6.50 | −1.80 | −0.40 |
| 6.60 | −1.41 | −0.06 |
| 6.70 | −0.94 | 0.34 |
| 6.80 | −0.62 | 0.52 |
| 6.90 | −0.32 | 0.31 |
| 7.00 | 0.36 | 0.11 |
| 7.10 | 0.55 | −0.05 |
| 7.20 | 1.05 | −0.08 |
| 7.30 | 2.49 | 0.16 |
| 7.40 | 2.62 | 0.32 |
| 7.50 | 1.61 | 0.34 |
| 7.60 | 1.09 | 0.37 |
| 7.70 | 1.01 | 0.38 |
| 7.80 | 0.25 | 0.24 |
| 7.90 | −1.14 | −0.04 |
| 8.00 | −2.03 | −0.26 |

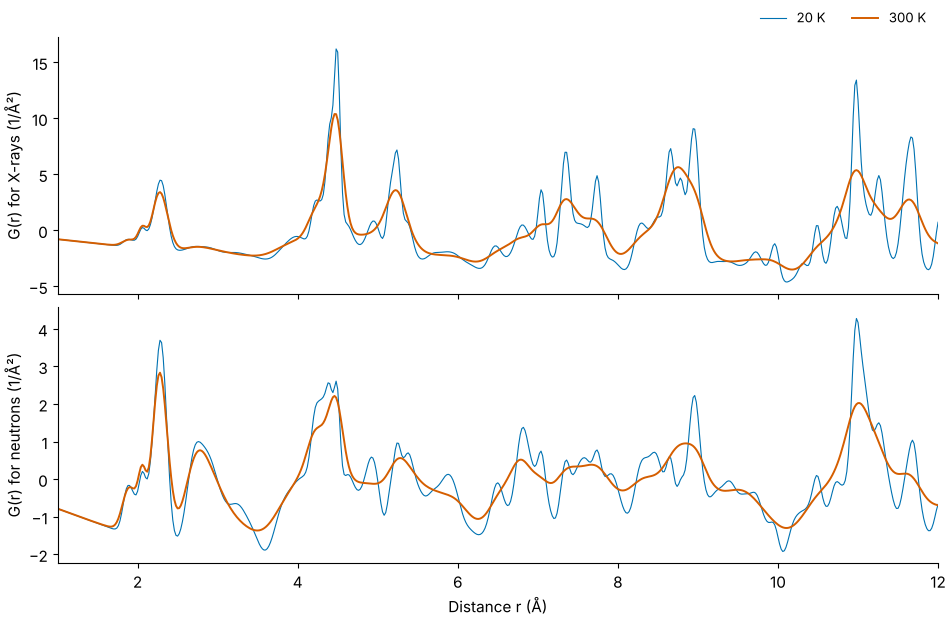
The reduced pair distribution function of S59 at 20 and 300 K, weighted for X-rays and for neutrons. The peaks' widths come from harmonic vibration alone, with no instrument's blur.

#### Kinetic energies and isotopes

An atom's kinetic energy K is half of its share of every mode's energy, and its mean force constant is its mass times its mean square angular frequency. K exceeds the classical 3kT/2 by an amount that, when hot, goes as the force constant over the mass, so among one element's sites the stiffest draws the heavy isotopes most. Modes too soft to count elsewhere are given their classical energy here. For a nominal isotope one unit heavier than the element's mean mass m, whether or not it has one, ln β = (K/kT − 3/2)/(m + 1), to first order in the mass. For the first site below at 300 K that is (43.486/25.852 − 1.5)/(19.00 + 1) = 9.11×10⁻³. Between two phases at equilibrium the difference of their 1000 ln β is the vibrational part of the fractionation, per thousand. In the heaviest elements the nucleus's size matters more.

| Element | Atoms | Nearest neighbour (Å) | K at 20 K (meV) | K at 300 K | K at 600 K | Force constant (N/m) | 1000 ln β at 300 K | At 600 K |
| --- | --- | --- | --- | --- | --- | --- | --- | --- |
| F | 1 | 2.249 | 22.003 | 43.486 | 79.978 | 74 | 9.11 | 2.34 |
| F | 1 | 2.243 | 22.034 | 43.508 | 79.990 | 74 | 9.15 | 2.35 |
| F | 1 | 2.250 | 21.853 | 43.429 | 79.948 | 73 | 9.00 | 2.31 |
| F | 1 | 2.244 | 22.151 | 43.560 | 80.017 | 75 | 9.25 | 2.38 |
| F | 1 | 1.856 | 20.804 | 44.103 | 80.358 | 86 | 10.30 | 2.71 |
| F | 1 | 1.861 | 20.583 | 43.949 | 80.272 | 83 | 10.00 | 2.63 |
| F | 1 | 1.864 | 20.598 | 43.920 | 80.254 | 83 | 9.95 | 2.61 |
| F | 1 | 1.871 | 20.350 | 43.747 | 80.158 | 80 | 9.61 | 2.52 |
| F | 1 | 1.948 | 22.046 | 43.927 | 80.229 | 82 | 9.96 | 2.58 |
| F | 1 | 2.167 | 20.067 | 43.169 | 79.829 | 69 | 8.49 | 2.20 |
| F | 1 | 1.950 | 21.869 | 43.857 | 80.192 | 80 | 9.82 | 2.55 |
| F | 1 | 2.131 | 20.042 | 43.110 | 79.796 | 68 | 8.38 | 2.17 |
| F | 1 | 2.152 | 19.997 | 43.119 | 79.802 | 68 | 8.40 | 2.17 |
| F | 1 | 1.951 | 22.002 | 43.924 | 80.228 | 82 | 9.95 | 2.58 |
| F | 1 | 1.946 | 21.965 | 43.896 | 80.212 | 81 | 9.90 | 2.57 |
| F | 1 | 2.160 | 20.038 | 43.137 | 79.812 | 69 | 8.43 | 2.18 |
| F | 1 | 2.265 | 21.055 | 43.193 | 79.825 | 69 | 8.54 | 2.19 |
| F | 1 | 2.277 | 21.818 | 43.430 | 79.947 | 73 | 9.00 | 2.31 |
| F | 1 | 2.262 | 21.254 | 43.267 | 79.865 | 70 | 8.68 | 2.23 |
| F | 1 | 2.279 | 21.698 | 43.371 | 79.916 | 72 | 8.88 | 2.28 |
| F | 1 | 2.059 | 22.827 | 45.103 | 80.907 | 103 | 12.23 | 3.24 |
| F | 1 | 2.280 | 21.762 | 43.399 | 79.931 | 72 | 8.94 | 2.30 |
| F | 1 | 2.276 | 21.789 | 43.415 | 79.939 | 72 | 8.97 | 2.31 |
| F | 1 | 2.263 | 21.149 | 43.226 | 79.843 | 70 | 8.60 | 2.21 |
| F | 1 | 2.264 | 21.174 | 43.232 | 79.846 | 70 | 8.61 | 2.21 |
| F | 1 | 2.059 | 22.801 | 45.112 | 80.912 | 103 | 12.25 | 3.25 |
| F | 1 | 2.057 | 22.888 | 45.159 | 80.939 | 104 | 12.34 | 3.27 |
| F | 1 | 2.057 | 22.895 | 45.168 | 80.944 | 104 | 12.36 | 3.28 |
| Ge | 1 | 1.871 | 14.185 | 41.455 | 78.945 | 162 | 1.41 | 0.36 |
| Ge | 1 | 1.861 | 14.079 | 41.483 | 78.962 | 164 | 1.42 | 0.37 |
| Ge | 1 | 1.864 | 14.351 | 41.496 | 78.967 | 165 | 1.43 | 0.37 |
| Ge | 1 | 1.856 | 14.296 | 41.528 | 78.986 | 167 | 1.44 | 0.38 |
| Np | 1 | 2.059 | 11.740 | 40.629 | 78.510 | 363 | not calculated | not calculated |
| Np | 1 | 2.057 | 11.691 | 40.617 | 78.504 | 360 | not calculated | not calculated |
| Np | 1 | 2.059 | 11.713 | 40.619 | 78.505 | 361 | not calculated | not calculated |
| Np | 1 | 2.057 | 11.718 | 40.618 | 78.504 | 360 | not calculated | not calculated |
| Np | 1 | 2.296 | 11.701 | 40.227 | 78.289 | 276 | not calculated | not calculated |

### Limits

As a test, six supercells were drawn from the harmonic phonons' own distribution of displacements, with zero-point motion. This is the rms force that the harmonic constants miss in them, as a share of the whole, at the first of 100, 300 and 600 K where it passes 40%. A large share need not shift an element's mean frequency much.

| T (K) | All atoms of S59 | F | Ge | Np |
| --- | --- | --- | --- | --- |
| 300 | 60% | 60% | 78% | 36% |

The motion is harmonic, so the peaks are symmetric. These values have no error bar of their own. For these phonons DFT's structure of S59 was relaxed afresh in PET-OMat, which changed it by 6.8% in volume and up to 0.16 Å in an atom's place. The phonons are those of the result, which can differ from the search's structure too. With the force constants interpolated between the supercell's own wave vectors, S59 has imaginary modes down to 0.50i THz, which are left out of any sum that meets them. At q = (−1/6, −1/12, −1/12) in the conventional cell's reciprocal axes, interpolation gives 0.50i THz, and a supercell that holds that wave vector gives 0.30 THz. So that mode is an artefact of the interpolation. False softness tends to overstate the atoms' thermal motion, and makes other values that hang on the lowest modes less sure. The potential has no spins, so magnetic order, its heat capacity and its coupling to the lattice are left out. In S59 60% of the rms force at 300 K isn't harmonic, so its values at that temperature and above are rough. No separate long-range electric term is added to the phonons, so the splitting of longitudinal from transverse optical modes is missing at Γ and rough near it.

## Optical properties of Np5Ge4F28 in polymorph S59

It is one ordered structure, in space group P1.

#### Set-up

The cell has 37 atoms, and these vectors in Å, which fix the axes x, y and z and all fractional coordinates: a₁ = (5.1625, 0.0112, 0.0136); a₂ = (2.5488, 10.4007, 0.0096); a₃ = (2.5565, 0.0098, 10.3903). The ground state is that of r²SCAN+rVV10 in VASP, at 600 eV on a 4×2×2 mesh, with 327 valence electrons. A Hubbard U − J of 5.3 eV on the f shell of Np is added, as calculated in VASP for this composition, chosen within the range tried to match HSE06's gap, and the structure is kept as it was relaxed, without a U and with the relaxation's own spins. The spins are in the lowest collinear order that was found for a cell of 37 atoms, with opposed sublattices.

```
       N       E                     dE             d eps       ncg     rms          rms(c)
DAV:   1     0.745693617436E+04    0.74569E+04   -0.13744E+05 14076   0.359E+03
DAV:   2     0.198215758838E+04   -0.54748E+04   -0.49414E+04 11240   0.139E+03
DAV:   3    -0.118866079505E+03   -0.21010E+04   -0.18228E+04 14648   0.518E+02
DAV:   4    -0.685920595560E+03   -0.56705E+03   -0.52097E+03 15752   0.278E+02
DAV:   5    -0.744784905533E+03   -0.58864E+02   -0.57973E+02 17328   0.111E+02
DAV:   6    -0.748769880641E+03   -0.39850E+01   -0.39449E+01 18968   0.281E+01    0.405E+01
DAV:   7    -0.645769438098E+03    0.10300E+03   -0.23742E+01 13936   0.331E+01    0.398E+01
DAV:   8    -0.646971867336E+03   -0.12024E+01   -0.20771E+00 17672   0.581E+00    0.375E+01
DAV:   9    -0.654254796460E+03   -0.72829E+01   -0.14012E+01 18648   0.219E+01    0.263E+01
DAV:  10    -0.653800747394E+03    0.45405E+00   -0.35875E+01 19592   0.416E+01    0.190E+01
DAV:  11    -0.656274004858E+03   -0.24733E+01   -0.83129E+00 13640   0.115E+01    0.179E+01
DAV:  12    -0.659351554810E+03   -0.30775E+01   -0.12564E+00 17664   0.160E+01    0.125E+01
DAV:  13    -0.661187416086E+03   -0.18359E+01   -0.29373E+00 17272   0.147E+01    0.713E+00
DAV:  14    -0.661582771186E+03   -0.39536E+00   -0.10281E+00 15000   0.593E+00    0.614E+00
DAV:  15    -0.661721908270E+03   -0.13914E+00   -0.35619E-01 19064   0.641E+00    0.450E+00
DAV:  16    -0.661799539134E+03   -0.77631E-01   -0.21937E-01 17560   0.348E+00    0.350E+00
DAV:  17    -0.661757998043E+03    0.41541E-01   -0.12937E-01 17552   0.326E+00    0.298E+00
DAV:  18    -0.661831522346E+03   -0.73524E-01   -0.87437E-02 18448   0.259E+00    0.225E+00
DAV:  19    -0.661913788895E+03   -0.82267E-01   -0.75238E-02 18488   0.226E+00    0.171E+00
DAV:  20    -0.662000145782E+03   -0.86357E-01   -0.63874E-02 17616   0.154E+00    0.151E+00
DAV:  21    -0.662046889403E+03   -0.46744E-01   -0.29312E-02 16616   0.720E-01    0.144E+00
DAV:  22    -0.662045953742E+03    0.93566E-03   -0.95852E-03 14888   0.381E-01    0.145E+00
DAV:  23    -0.662053568072E+03   -0.76143E-02   -0.12999E-03 18272   0.140E-01    0.144E+00
DAV:  24    -0.662088478884E+03   -0.34911E-01   -0.61017E-04 18072   0.329E-01    0.145E+00
DAV:  25    -0.662355449752E+03   -0.26697E+00   -0.40094E-02 19360   0.255E+00    0.134E+00
DAV:  26    -0.662415484027E+03   -0.60034E-01   -0.32501E-02 17528   0.115E+00    0.121E+00
DAV:  27    -0.662378387784E+03    0.37096E-01   -0.96258E-03 16752   0.632E-01    0.126E+00
DAV:  28    -0.662470986022E+03   -0.92598E-01   -0.43122E-03 18976   0.872E-01    0.123E+00
DAV:  29    -0.662767952556E+03   -0.29697E+00   -0.48108E-02 19720   0.264E+00    0.122E+00
DAV:  30    -0.662901335494E+03   -0.13338E+00   -0.54070E-02 19096   0.167E+00    0.133E+00
DAV:  31    -0.662969617714E+03   -0.68282E-01   -0.16083E-02 17952   0.701E-01    0.134E+00
DAV:  32    -0.662970675648E+03   -0.10579E-02   -0.89086E-03 12928   0.351E-01    0.136E+00
DAV:  33    -0.662967637704E+03    0.30379E-02   -0.53431E-04 16920   0.996E-02    0.136E+00
DAV:  34    -0.662902610406E+03    0.65027E-01   -0.29516E-03 17968   0.636E-01    0.137E+00
DAV:  35    -0.663106159668E+03   -0.20355E+00   -0.24961E-02 18944   0.199E+00    0.135E+00
DAV:  36    -0.663596988056E+03   -0.49083E+00   -0.23210E-01 19736   0.558E+00    0.128E+00
DAV:  37    -0.663558902855E+03    0.38085E-01   -0.86212E-02 15728   0.150E+00    0.125E+00
DAV:  38    -0.663653682770E+03   -0.94780E-01   -0.17850E-02 17564   0.146E+00    0.118E+00
DAV:  39    -0.663778020903E+03   -0.12434E+00   -0.47128E-02 19728   0.186E+00    0.106E+00
DAV:  40    -0.663815667998E+03   -0.37647E-01   -0.30871E-02 18048   0.146E+00    0.103E+00
DAV:  41    -0.663862723754E+03   -0.47056E-01   -0.19883E-02 18448   0.953E-01    0.972E-01
DAV:  42    -0.663876570243E+03   -0.13846E-01   -0.10543E-02 15024   0.407E-01    0.964E-01
DAV:  43    -0.663933192494E+03   -0.56622E-01   -0.76837E-03 17792   0.105E+00    0.813E-01
DAV:  44    -0.663976096196E+03   -0.42904E-01   -0.15884E-02 17728   0.106E+00    0.659E-01
DAV:  45    -0.664004773535E+03   -0.28677E-01   -0.10559E-02 18624   0.691E-01    0.614E-01
DAV:  46    -0.664013198913E+03   -0.84254E-02   -0.51898E-03 15992   0.390E-01    0.570E-01
DAV:  47    -0.664049020341E+03   -0.35821E-01   -0.11594E-02 18568   0.110E+00    0.408E-01
DAV:  48    -0.664104318754E+03   -0.55298E-01   -0.33164E-02 18816   0.189E+00    0.274E-01
DAV:  49    -0.664109741648E+03   -0.54229E-02   -0.18207E-02 15328   0.585E-01    0.294E-01
DAV:  50    -0.664115512715E+03   -0.57711E-02   -0.34443E-03 16888   0.401E-01    0.296E-01
DAV:  51    -0.664107455875E+03    0.80568E-02   -0.24494E-03 16032   0.376E-01    0.316E-01
DAV:  52    -0.664115538214E+03   -0.80823E-02   -0.10026E-03 15328   0.394E-01    0.282E-01
DAV:  53    -0.664145728894E+03   -0.30191E-01   -0.13078E-02 18352   0.129E+00    0.237E-01
DAV:  54    -0.664148341197E+03   -0.26123E-02   -0.60811E-03 15592   0.326E-01    0.262E-01
DAV:  55    -0.664148686800E+03   -0.34560E-03   -0.13611E-03 13656   0.125E-01    0.274E-01
DAV:  56    -0.664152179049E+03   -0.34922E-02   -0.24084E-04 14144   0.169E-01    0.269E-01
DAV:  57    -0.664183478434E+03   -0.31299E-01   -0.22446E-02 18540   0.170E+00    0.295E-01
DAV:  58    -0.664186302532E+03   -0.28241E-02   -0.91014E-03 13992   0.291E-01    0.298E-01
DAV:  59    -0.664185305917E+03    0.99661E-03   -0.79533E-04 12204   0.157E-01    0.301E-01
DAV:  60    -0.664185965369E+03   -0.65945E-03   -0.17662E-04 12544   0.780E-02    0.300E-01
DAV:  61    -0.664189240248E+03   -0.32749E-02   -0.23217E-04 13508   0.202E-01    0.283E-01
DAV:  62    -0.664197217517E+03   -0.79773E-02   -0.25246E-03 18128   0.546E-01    0.266E-01
DAV:  63    -0.664200482975E+03   -0.32655E-02   -0.23076E-03 16552   0.248E-01    0.262E-01
DAV:  64    -0.664204499453E+03   -0.40165E-02   -0.92606E-04 15480   0.323E-01    0.251E-01
DAV:  65    -0.664215037832E+03   -0.10538E-01   -0.53908E-03 18148   0.792E-01    0.215E-01
DAV:  66    -0.664219206514E+03   -0.41687E-02   -0.63188E-03 17016   0.389E-01    0.220E-01
DAV:  67    -0.664221352549E+03   -0.21460E-02   -0.23199E-03 12950   0.193E-01    0.214E-01
DAV:  68    -0.664222558681E+03   -0.12061E-02   -0.46644E-04 12048   0.102E-01    0.211E-01
DAV:  69    -0.664222712915E+03   -0.15423E-03   -0.23540E-04  9616   0.469E-02    0.211E-01
DAV:  70    -0.664222489884E+03    0.22303E-03   -0.30585E-05  8624   0.226E-02    0.213E-01
DAV:  71    -0.664224646518E+03   -0.21566E-02   -0.29132E-04 13008   0.206E-01    0.217E-01
DAV:  72    -0.664231877473E+03   -0.72310E-02   -0.25355E-03 17964   0.590E-01    0.172E-01
DAV:  73    -0.664236137059E+03   -0.42596E-02   -0.22718E-03 18760   0.421E-01    0.160E-01
DAV:  74    -0.664230333105E+03    0.58040E-02   -0.42581E-03 18956   0.813E-01    0.181E-01
DAV:  75    -0.664228102349E+03    0.22308E-02   -0.12665E-03 17056   0.172E-01    0.198E-01
DAV:  76    -0.664218698335E+03    0.94040E-02   -0.87933E-04 15966   0.353E-01    0.248E-01
DAV:  77    -0.664232456818E+03   -0.13758E-01   -0.22774E-03 18144   0.733E-01    0.147E-01
DAV:  78    -0.664231326595E+03    0.11302E-02   -0.34388E-04 13560   0.166E-01    0.152E-01
DAV:  79    -0.664232197046E+03   -0.87045E-03   -0.23302E-04 11104   0.815E-02    0.152E-01
DAV:  80    -0.664232021182E+03    0.17586E-03   -0.48005E-04 14496   0.272E-01    0.165E-01
DAV:  81    -0.664236880205E+03   -0.48590E-02   -0.17281E-03 18020   0.438E-01    0.177E-01
DAV:  82    -0.664245362460E+03   -0.84823E-02   -0.24199E-03 17744   0.516E-01    0.121E-01
DAV:  83    -0.664243121919E+03    0.22405E-02   -0.94735E-04 14880   0.238E-01    0.118E-01
DAV:  84    -0.664243273961E+03   -0.15204E-03   -0.21162E-04  9616   0.584E-02    0.121E-01
DAV:  85    -0.664243311488E+03   -0.37527E-04   -0.22506E-05  7616   0.282E-02    0.119E-01
DAV:  86    -0.664243511850E+03   -0.20036E-03   -0.37318E-06  6384   0.225E-02    0.119E-01
DAV:  87    -0.664252371574E+03   -0.88597E-02   -0.39087E-03 17224   0.722E-01    0.982E-02
DAV:  88    -0.664254116088E+03   -0.17445E-02   -0.15450E-03 16208   0.174E-01    0.100E-01
DAV:  89    -0.664253554116E+03    0.56197E-03   -0.19329E-04 10976   0.695E-02    0.101E-01
DAV:  90    -0.664254801161E+03   -0.12470E-02   -0.45389E-05  9272   0.112E-01    0.102E-01
DAV:  91    -0.664256399186E+03   -0.15980E-02   -0.24193E-04 13476   0.147E-01    0.102E-01
DAV:  92    -0.664256910599E+03   -0.51141E-03   -0.18768E-04 14592   0.107E-01    0.108E-01
DAV:  93    -0.664257037189E+03   -0.12659E-03   -0.12787E-04  9192   0.421E-02    0.111E-01
DAV:  94    -0.664256994513E+03    0.42676E-04   -0.88652E-06  6544   0.195E-02    0.110E-01
DAV:  95    -0.664256914789E+03    0.79724E-04   -0.43917E-06  6008   0.366E-02    0.109E-01
DAV:  96    -0.664257073877E+03   -0.15909E-03   -0.45825E-05  9440   0.761E-02    0.115E-01
DAV:  97    -0.664256287903E+03    0.78597E-03   -0.10630E-04 12464   0.105E-01    0.115E-01
DAV:  98    -0.664256361852E+03   -0.73949E-04   -0.60019E-05  8328   0.320E-02    0.114E-01
DAV:  99    -0.664256513826E+03   -0.15197E-03   -0.33152E-06  5648   0.197E-02    0.112E-01
DAV: 100    -0.664256531644E+03   -0.17817E-04   -0.59734E-06  5792   0.136E-02    0.112E-01
DAV: 101    -0.664255888963E+03    0.64268E-03   -0.74141E-06  6056   0.544E-02    0.114E-01
DAV: 102    -0.664257639086E+03   -0.17501E-02   -0.12937E-04 11636   0.157E-01    0.104E-01
DAV: 103    -0.664258618261E+03   -0.97918E-03   -0.18123E-04 13576   0.105E-01    0.107E-01
DAV: 104    -0.664257888499E+03    0.72976E-03   -0.70431E-05 10494   0.785E-02    0.104E-01
DAV: 105    -0.664257628720E+03    0.25978E-03   -0.14034E-05  6192   0.272E-02    0.104E-01
DAV: 106    -0.664259055849E+03   -0.14271E-02   -0.44521E-05  9164   0.123E-01    0.105E-01
DAV: 107    -0.664259905614E+03   -0.84976E-03   -0.19075E-04 13632   0.117E-01    0.119E-01
DAV: 108    -0.664260218866E+03   -0.31325E-03   -0.92961E-05 11744   0.693E-02    0.120E-01
DAV: 109    -0.664259446924E+03    0.77194E-03   -0.20140E-05  6972   0.690E-02    0.119E-01
DAV: 110    -0.664259439768E+03    0.71563E-05   -0.32387E-05  7890   0.359E-02
   1 F= -.66425944E+03 E0= -.66425944E+03  d E =-.138679E-37  mag=     8.9993
```

Its density was then held while many empty bands were found on other meshes. ε₂ is the sum of the squared dipoles of all the vertical transitions at each energy, broadened by Gaussians of 0.1 eV, since tetrahedra need too much memory in so large a cell. This treats electrons and holes as independent, so it has no excitons, no local fields and no transitions that need a phonon. These are the optical run's main settings.

```
ENCUT = 600
NBANDS = 333
ISMEAR = 0
SIGMA = 0.1
ISPIN = 2
LDAU = True
LDAUL = -1 -1 3
LDAUU = 0.0 0.0 5.3
METAGGA = R2SCAN
LUSE_VDW = True
BPARAM = 11.95
CPARAM = 0.0093
ICHARG = 11
LOPTICS = True
OMEGAMAX = 120
NEDOS = 12001
CSHIFT = 1e-06
```

#### Convergence

On the 4×1×1 mesh VASP's real part begins with the static tensor:

```
  frequency dependent      REAL DIELECTRIC FUNCTION (independent particle, no local field effects) density-density
     E(ev)        X           Y           Z
    0.000000    2.691662    2.692918    2.693989
```

On the 5×2×2 mesh VASP's real part begins with the static tensor:

```
  frequency dependent      REAL DIELECTRIC FUNCTION (independent particle, no local field effects) density-density
     E(ev)        X           Y           Z
    0.000000    2.692716    2.692208    2.693884
```

| Mesh | Distinct points | Bands | Complete to (eV) | Least direct gap (eV) | ε₁(0) along x | Along y | Along z | Mean |
| --- | --- | --- | --- | --- | --- | --- | --- | --- |
| 4×1×1 | 3 | 336 | 24.97 | 2.812 | 2.692 | 2.693 | 2.694 | 2.693 |
| 5×2×2 | 12 | 336 | 24.83 | 2.812 | 2.693 | 2.692 | 2.694 | 2.693 |

A run is complete up to its top band's lowest level, measured from the valence top. VASP rounds the number of bands up to suit its processors, so two meshes can have unlike numbers. The finer mesh is the one used from here on. As a check, the static limit was also summed directly from the dipoles at the mesh's points, as ε = 1 + (8π e²/V) Σ w r²/ΔE, where r² is the squared dipole as a mean over x, y and z, with e² = 14.400 eV Å, V = 557.22 Å³ and w each point's weight with its spins. That gives 2.693, against 2.693 from VASP. Up to 22 eV, where both runs are complete, this sum is 2.482 on the coarser mesh and 2.482 on the finer. The table shows how this sum and the oscillator strengths build up with the transitions' energy.

| Up to (eV) | ε₁(0) so far | Electrons' worth of strength |
| --- | --- | --- |
| 3 | 1.000 | 0.00 |
| 4 | 1.035 | 0.18 |
| 5 | 1.064 | 0.43 |
| 6 | 1.113 | 1.10 |
| 7 | 1.311 | 4.45 |
| 8 | 1.469 | 7.99 |
| 9 | 1.623 | 12.55 |
| 10 | 1.783 | 18.39 |
| 12 | 2.041 | 30.94 |
| 14 | 2.202 | 41.74 |
| 16 | 2.305 | 51.09 |
| 18 | 2.374 | 59.13 |
| 20 | 2.434 | 67.76 |
| 22 | 2.482 | 76.39 |
| 24 | 2.523 | 85.09 |
| 26 | 2.593 | 102.67 |
| 28 | 2.636 | 115.47 |
| 30 | 2.666 | 125.38 |
| all | 2.693 | 138.28 |

A complete set of bands would give about the cell's 327 electrons, so 189 are missing, all in transitions above 24.83 eV. One electron's strength at the energy ΔE adds (4π e² ħ²/mV)/ΔE² = 2.47 eV²/ΔE² to the static permittivity. So the permittivity here is too low, by at most 189 × 2.47/24.83² = 0.76, and by less as far as those transitions lie higher.

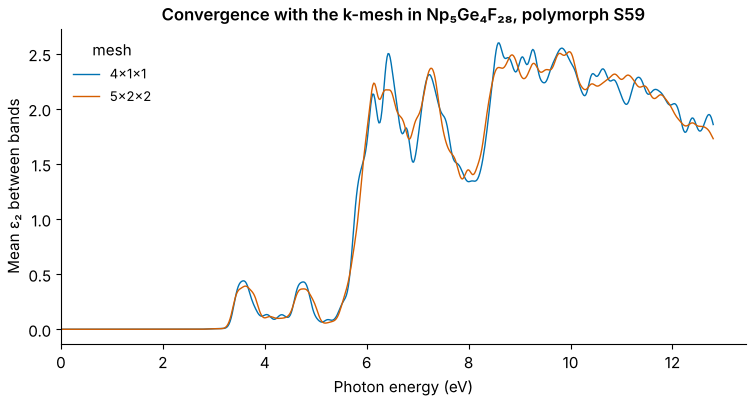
The mean ε₂ of transitions between bands on each k-mesh, as calculated, with no shift and no further smoothing.

#### The gap

The band edges were sought on the finer mesh and in a further run at the held density, at Γ and at the points where the band edges lay without a U. These are VASP's levels in eV round the gap, where the edges and the least direct gap lie.

```
 spin component 1
 k-point     1 :       0.0000    0.0000    0.0000
  band No.  band energies     occupation
    167       1.6211      1.00000
    168       1.8858      1.00000
    169       5.1489      0.00000
    170       5.1859      0.00000
 spin component 2
 k-point    12 :       0.4000    0.5000    0.5000
  band No.  band energies     occupation
    158       1.6961      1.00000
    159       1.7929      1.00000
    160       4.6802      0.00000
    161       4.7903      0.00000
 spin component 2
 k-point     1 :       0.0000    0.0000    0.0000
  band No.  band energies     occupation
    158       1.6054      1.00000
    159       1.8810      1.00000
    160       4.6926      0.00000
    161       4.7664      0.00000
```

So r²SCAN+rVV10+U has the valence top at Γ, spin 1 and the conduction bottom at (0.4, 0.5, 0.5), spin 2, and its gap is 4.6802 − 1.8858 = 2.794 eV. The least direct gap is 2.812 eV, at Γ, spin 2.

The gap wasn't corrected in a hybrid functional, because the electrons didn't settle. All that follows has r²SCAN+rVV10+U's gap, which is probably too narrow.

Heavy atoms' orbitals make up part of the band edges, so r²SCAN+U was also run with spinors and spin–orbit coupling, self-consistently on a 3×1×1 mesh with the points where the band edges lay without a U added, and with the spins along z. These are the edges without the coupling, and then with it, where each level holds one electron.

```
 spin component 1
 k-point     1 :       0.0000    0.0000    0.0000
  band No.  band energies     occupation
    167       1.6364      1.00000
    168       1.9030      1.00000
    169       5.1338      0.00000
    170       5.1715      0.00000
 spin component 2
 k-point     2 :       0.3333    0.0000    0.0000
  band No.  band energies     occupation
    158       1.7209      1.00000
    159       1.7657      1.00000
    160       4.6884      0.00000
    161       4.7850      0.00000
```

```
 k-point     1 :       0.0000    0.0000    0.0000
  band No.  band energies     occupation
    324       1.6206      1.00000
    325       1.6366      1.00000
    326       1.8837      1.00000
    327       1.8977      1.00000
    328       4.0892      0.00000
    329       4.8409      0.00000
    330       5.0742      0.00000
    331       5.1078      0.00000
 k-point     3 :      -0.3333    0.0000    0.0000
  band No.  band energies     occupation
    324       1.7131      1.00000
    325       1.7201      1.00000
    326       1.7528      1.00000
    327       1.7731      1.00000
    328       4.0868      0.00000
    329       4.8315      0.00000
    330       5.0679      0.00000
    331       5.1428      0.00000
```

The gap goes from 4.6884 − 1.9030 = 2.785 eV to 4.0868 − 1.8977 = 2.189 eV, a change of -0.596 eV. The spectrum below leaves the coupling out.

#### Which transitions are allowed

A transition's oscillator strength along an axis is f = ΔE |r|² / (ħ²/2m), with r the dipole between its two states, read from VASP's file WAVEDER. It is added up over degenerate levels, for one spin. ħ²/2m is 3.810 eV Å². Here and below, physical constants are CODATA's. V1 is the highest filled band and C1 the lowest empty one. Here a transition counts as allowed if f reaches 0.05 along some axis, as forbidden if it stays under 0.001, and as weak in between. These are the lowest at the points of the further run, among those from at most the 11 highest filled bands to at most the 7 lowest empty ones, with r²SCAN+rVV10+U's own energies.

At Γ:

| ΔE (eV) | Spin | From | To | r² along x, y, z (Å²) | f along x | f along y | f along z | Kind |
| --- | --- | --- | --- | --- | --- | --- | --- | --- |
| 2.812 | 2 | V1 (F p 44%, Ge s 39% and Ge p 12%) | C1 (Np f 96%) | 0.0004, 0.0000, 0.0000 | 0.0003 | 0.0000 | 0.0000 | forbidden |
| 2.885 | 2 | V1 (F p 44%, Ge s 39% and Ge p 12%) | C2 (Np f 92%) | 0.0000, 0.0000, 0.0000 | 0.0000 | 0.0000 | 0.0000 | forbidden |
| 3.087 | 2 | V2 (F p 44%, Ge s 38% and Ge p 14%) | C1 (Np f 96%) | 0.0000, 0.0004, 0.0013 | 0.0000 | 0.0003 | 0.0010 | weak |
| 3.098 | 2 | V1 (F p 44%, Ge s 39% and Ge p 12%) | C3 (Np f 97%) | 0.0000, 0.0000, 0.0000 | 0.0000 | 0.0000 | 0.0000 | forbidden |
| 3.103 | 2 | V3 (F p 44%, Ge s 38% and Ge p 14%) | C1 (Np f 96%) | 0.0000, 0.0013, 0.0004 | 0.0000 | 0.0010 | 0.0003 | weak |
| 3.161 | 2 | V2 (F p 44%, Ge s 38% and Ge p 14%) | C2 (Np f 92%) | 0.0000, 0.0008, 0.0004 | 0.0000 | 0.0006 | 0.0003 | forbidden |
| 3.177 | 2 | V3 (F p 44%, Ge s 38% and Ge p 14%) | C2 (Np f 92%) | 0.0000, 0.0003, 0.0006 | 0.0000 | 0.0002 | 0.0005 | forbidden |
| 3.263 | 1 | V1 (F p 44%, Ge s 39% and Ge p 12%) | C1 (Np f 93%) | 0.0003, 0.0000, 0.0000 | 0.0003 | 0.0000 | 0.0000 | forbidden |
| 3.300 | 1 | V1 (F p 44%, Ge s 39% and Ge p 12%) | C2 (Np f 93%) | 0.0107, 0.0000, 0.0000 | 0.0092 | 0.0000 | 0.0000 | weak |
| 3.364 | 1 | V1 (F p 44%, Ge s 39% and Ge p 12%) | C3 (Np f 93%) | 0.0003, 0.0028, 0.0027 | 0.0002 | 0.0025 | 0.0024 | weak |
| 3.372 | 1 | V1 (F p 44%, Ge s 39% and Ge p 12%) | C4 (Np f 93%) | 0.0000, 0.0025, 0.0036 | 0.0000 | 0.0022 | 0.0032 | weak |
| 3.374 | 2 | V2 (F p 44%, Ge s 38% and Ge p 14%) | C3 (Np f 97%) | 0.0010, 0.0000, 0.0000 | 0.0009 | 0.0000 | 0.0000 | forbidden |

At (0, 0.5, 0.5):

| ΔE (eV) | Spin | From | To | r² along x, y, z (Å²) | f along x | f along y | f along z | Kind |
| --- | --- | --- | --- | --- | --- | --- | --- | --- |
| 2.924 | 2 | V1 (F p 44%, Ge s 41% and Ge p 13%) | C1 (Np f 96%) | 0.0000, 0.0000, 0.0000 | 0.0000 | 0.0000 | 0.0000 | forbidden |
| 2.997 | 2 | V1 (F p 44%, Ge s 41% and Ge p 13%) | C2 (Np f 92%) | 0.0000, 0.0000, 0.0000 | 0.0000 | 0.0000 | 0.0000 | forbidden |
| 3.140 | 2 | V2 (F p 43%, Ge s 38% and Ge p 14%) | C1 (Np f 96%) | 0.0000, 0.0010, 0.0004 | 0.0000 | 0.0008 | 0.0003 | forbidden |
| 3.156 | 2 | V3 (F p 43%, Ge s 38% and Ge p 14%) | C1 (Np f 96%) | 0.0000, 0.0004, 0.0010 | 0.0000 | 0.0003 | 0.0008 | forbidden |
| 3.208 | 2 | V1 (F p 44%, Ge s 41% and Ge p 13%) | C3 (Np f 97%) | 0.0000, 0.0000, 0.0001 | 0.0000 | 0.0000 | 0.0000 | forbidden |
| 3.212 | 2 | V2 (F p 43%, Ge s 38% and Ge p 14%) | C2 (Np f 92%) | 0.0000, 0.0005, 0.0020 | 0.0000 | 0.0004 | 0.0016 | weak |
| 3.229 | 2 | V3 (F p 43%, Ge s 38% and Ge p 14%) | C2 (Np f 92%) | 0.0000, 0.0017, 0.0003 | 0.0000 | 0.0014 | 0.0003 | weak |
| 3.382 | 1 | V1 (F p 43%, Ge s 40% and Ge p 13%) | C1 (Np f 92%) | 0.0000, 0.0003, 0.0545 | 0.0000 | 0.0003 | 0.0484 | weak |
| 3.391 | 1 | V1 (F p 43%, Ge s 40% and Ge p 13%) | C2 (Np f 92%) | 0.0001, 0.0540, 0.0004 | 0.0001 | 0.0481 | 0.0003 | weak |
| 3.424 | 2 | V2 (F p 43%, Ge s 38% and Ge p 14%) | C3 (Np f 97%) | 0.0009, 0.0000, 0.0000 | 0.0008 | 0.0000 | 0.0000 | forbidden |
| 3.441 | 2 | V3 (F p 43%, Ge s 38% and Ge p 14%) | C3 (Np f 97%) | 0.0000, 0.0000, 0.0000 | 0.0000 | 0.0000 | 0.0000 | forbidden |
| 3.444 | 1 | V1 (F p 43%, Ge s 40% and Ge p 13%) | C3 (Np f 93%) | 0.0021, 0.0010, 0.0004 | 0.0019 | 0.0009 | 0.0003 | weak |

At (0, 0, 0.5):

| ΔE (eV) | Spin | From | To | r² along x, y, z (Å²) | f along x | f along y | f along z | Kind |
| --- | --- | --- | --- | --- | --- | --- | --- | --- |
| 2.867 | 2 | V1 (F p 44%, Ge s 40% and Ge p 13%) | C1 (Np f 96%) | 0.0000, 0.0000, 0.0002 | 0.0000 | 0.0000 | 0.0002 | forbidden |
| 2.940 | 2 | V1 (F p 44%, Ge s 40% and Ge p 13%) | C2 (Np f 92%) | 0.0000, 0.0000, 0.0037 | 0.0000 | 0.0000 | 0.0029 | weak |
| 3.046 | 2 | V2 (F p 45%, Ge s 37% and Ge p 13%) | C1 (Np f 96%) | 0.0002, 0.0000, 0.0000 | 0.0002 | 0.0000 | 0.0000 | forbidden |
| 3.119 | 2 | V2 (F p 45%, Ge s 37% and Ge p 13%) | C2 (Np f 92%) | 0.0000, 0.0000, 0.0000 | 0.0000 | 0.0000 | 0.0000 | forbidden |
| 3.151 | 2 | V1 (F p 44%, Ge s 40% and Ge p 13%) | C3 (Np f 97%) | 0.0005, 0.0000, 0.0000 | 0.0004 | 0.0000 | 0.0000 | forbidden |
| 3.202 | 2 | V3 (F p 43%, Ge s 39% and Ge p 14%) | C1 (Np f 96%) | 0.0000, 0.0000, 0.0000 | 0.0000 | 0.0000 | 0.0000 | forbidden |
| 3.275 | 2 | V3 (F p 43%, Ge s 39% and Ge p 14%) | C2 (Np f 92%) | 0.0001, 0.0000, 0.0000 | 0.0001 | 0.0000 | 0.0000 | forbidden |
| 3.320 | 1 | V1 (F p 44%, Ge s 39% and Ge p 12%) | C1 (Np f 93%) | 0.0001, 0.0006, 0.0540 | 0.0001 | 0.0005 | 0.0470 | weak |
| 3.331 | 2 | V2 (F p 45%, Ge s 37% and Ge p 13%) | C3 (Np f 97%) | 0.0000, 0.0000, 0.0000 | 0.0000 | 0.0000 | 0.0000 | forbidden |
| 3.343 | 1 | V1 (F p 44%, Ge s 39% and Ge p 12%) | C2 (Np f 92%) | 0.0018, 0.0000, 0.0000 | 0.0015 | 0.0000 | 0.0000 | weak |
| 3.402 | 1 | V1 (F p 44%, Ge s 39% and Ge p 12%) | C3 (Np f 94%) | 0.0000, 0.0028, 0.0032 | 0.0000 | 0.0025 | 0.0028 | weak |
| 3.419 | 1 | V1 (F p 44%, Ge s 39% and Ge p 12%) | C4 (Np f 93%) | 0.0464, 0.0000, 0.0003 | 0.0416 | 0.0000 | 0.0003 | weak |

The lowest transition, at Γ, goes from F p 44%, Ge s 39% and Ge p 12% to Np f 96%. It is forbidden. The lowest allowed one at the points listed lies 0.649 eV higher, at (0, 0.5, 0.5).

#### The spectrum

These are rows of VASP's imaginary part, every 0.1 eV and then every 0.5, on the 5×2×2 mesh, from just under the gap, before any shift.

```
  frequency dependent IMAGINARY DIELECTRIC FUNCTION (independent particle, no local field effects) density-density
     E(ev)      X         Y         Z
    2.600000    0.000002    0.000000    0.000000
    2.700000    0.000118    0.000037    0.000037
    2.800000    0.001297    0.000755    0.000765
    2.900000    0.003686    0.003256    0.003339
    3.000000    0.005237    0.004398    0.004432
    3.100000    0.006013    0.004072    0.004163
    3.200000    0.008919    0.009136    0.011349
    3.300000    0.048403    0.070567    0.084311
    3.400000    0.211954    0.248003    0.277051
    3.500000    0.387583    0.343576    0.353657
    3.600000    0.493061    0.347049    0.342009
    3.700000    0.381579    0.365147    0.369415
    3.800000    0.285287    0.309815    0.309575
    3.900000    0.171469    0.163878    0.145305
    4.000000    0.124383    0.096044    0.085862
    4.100000    0.165418    0.092595    0.093371
    4.200000    0.136795    0.084664    0.086319
    4.300000    0.112704    0.091883    0.089279
    4.400000    0.113844    0.103079    0.099779
    4.500000    0.118827    0.169569    0.155545
    4.600000    0.216100    0.316849    0.305094
    4.700000    0.372314    0.352084    0.367180
    4.800000    0.470322    0.305767    0.315830
    4.900000    0.402101    0.257283    0.262087
    5.000000    0.238770    0.186306    0.195485
    5.100000    0.093702    0.077896    0.083829
    5.200000    0.072287    0.048419    0.047291
    5.300000    0.115718    0.043435    0.043211
    5.400000    0.119571    0.082755    0.079828
    5.500000    0.240969    0.185378    0.182076
    5.600000    0.464095    0.300266    0.318917
    5.700000    0.542606    0.611149    0.619194
    5.800000    0.657927    1.033482    1.004340
    5.900000    1.233154    1.406817    1.387104
    6.000000    2.500375    1.421081    1.444645
    6.100000    3.764157    1.387381    1.402103
    6.200000    3.711575    1.343547    1.377990
    6.300000    3.610226    1.325359    1.396588
    6.400000    3.177124    1.662077    1.667060
    6.500000    2.794535    1.822179    1.777762
    6.600000    2.562613    1.671966    1.712685
    6.700000    2.223506    1.734797    1.798199
    6.800000    1.912040    1.678004    1.660912
    6.900000    2.045139    1.655163    1.644465
    7.000000    1.861579    1.923163    1.959054
    7.100000    1.568599    2.329131    2.354675
    7.200000    1.650384    2.681764    2.587449
    7.300000    1.449127    2.855386    2.749554
    7.400000    1.543728    2.436061    2.369508
    7.500000    1.574377    1.919708    1.943366
    7.600000    1.330329    1.766478    1.812803
    7.700000    1.352348    1.675584    1.700152
    7.800000    1.138037    1.579502    1.605015
    7.900000    0.916938    1.598903    1.597319
    8.000000    0.942949    1.698546    1.691475
    8.100000    1.038752    1.598605    1.588255
    8.200000    1.102278    1.716565    1.744172
    8.300000    1.341807    1.941587    1.990686
    8.400000    1.664260    2.296788    2.267062
    8.500000    1.826166    2.548531    2.520796
    8.600000    1.896150    2.629181    2.600651
    8.700000    2.007711    2.579901    2.557021
    8.800000    2.193688    2.592701    2.587752
    8.900000    2.344988    2.544900    2.543517
    9.000000    2.278769    2.373106    2.361502
    9.100000    2.153133    2.320431    2.331359
    9.200000    2.266396    2.358668    2.438413
    9.300000    2.262351    2.455440    2.507571
    9.400000    2.032659    2.493611    2.487106
    9.500000    1.913822    2.599633    2.542922
    9.600000    1.999824    2.559805    2.516407
    9.700000    2.134082    2.601911    2.568108
    9.800000    2.282339    2.606879    2.605562
    9.900000    2.289588    2.588528    2.600646
   10.000000    2.311169    2.620254    2.612431
   10.100000    2.199316    2.469122    2.431874
   10.200000    2.030622    2.297982    2.314347
   10.300000    1.946038    2.291854    2.284530
   10.400000    1.948493    2.355301    2.353444
   10.500000    1.941469    2.315737    2.370730
   10.600000    1.965236    2.341978    2.366318
   10.700000    2.002960    2.387112    2.386210
   10.800000    2.108772    2.387465    2.394898
   10.900000    2.206370    2.371663    2.340562
   11.000000    2.236221    2.285726    2.271814
   11.100000    2.331584    2.277387    2.302794
   11.200000    2.313823    2.260264    2.281191
   11.300000    2.304715    2.161796    2.183144
   11.400000    2.351688    2.127120    2.130591
   11.500000    2.367228    2.110097    2.090479
   11.600000    2.251495    2.045830    2.023175
   11.700000    2.230751    2.050477    2.032921
   11.800000    2.311460    2.060429    2.002000
   11.900000    2.342447    1.940084    1.934120
   12.000000    2.195550    1.865931    1.909954
   12.100000    2.079503    1.826341    1.833693
   12.200000    1.968498    1.776728    1.834895
   12.300000    1.925260    1.780546    1.838664
   12.400000    1.898796    1.862762    1.857468
   12.500000    1.777920    1.855277    1.886510
   12.600000    1.743560    1.866562    1.919313
   12.700000    1.778744    1.831920    1.840004
   12.800000    1.749399    1.726604    1.703841
   13.000000    1.712056    1.623388    1.587319
   13.500000    1.265861    1.345445    1.342154
   14.000000    1.380654    1.367276    1.311523
   14.500000    1.306366    1.351088    1.356457
   15.000000    1.097462    1.277675    1.262737
   15.500000    1.062003    1.161515    1.156869
   16.000000    0.938860    1.079138    1.081359
   16.500000    0.881384    0.942216    0.971447
   17.000000    0.866324    0.929600    0.950130
   17.500000    0.825107    0.917863    0.921520
   18.000000    0.845605    0.901242    0.891597
   18.500000    0.872578    0.908742    0.910276
   19.000000    0.823560    0.896758    0.884400
   19.500000    0.957877    0.868606    0.885702
   20.000000    0.883102    0.811120    0.814624
   20.500000    0.818098    0.793388    0.799672
   21.000000    0.784396    0.815849    0.820691
   21.500000    0.776071    0.784055    0.775726
   22.000000    0.715791    0.830633    0.816097
   22.500000    0.718718    0.807184    0.806811
   23.000000    0.771074    0.728347    0.725660
   23.500000    0.747430    0.642453    0.639349
   24.000000    0.809613    0.742028    0.749978
   24.500000    2.121514    1.581334    1.568717
```

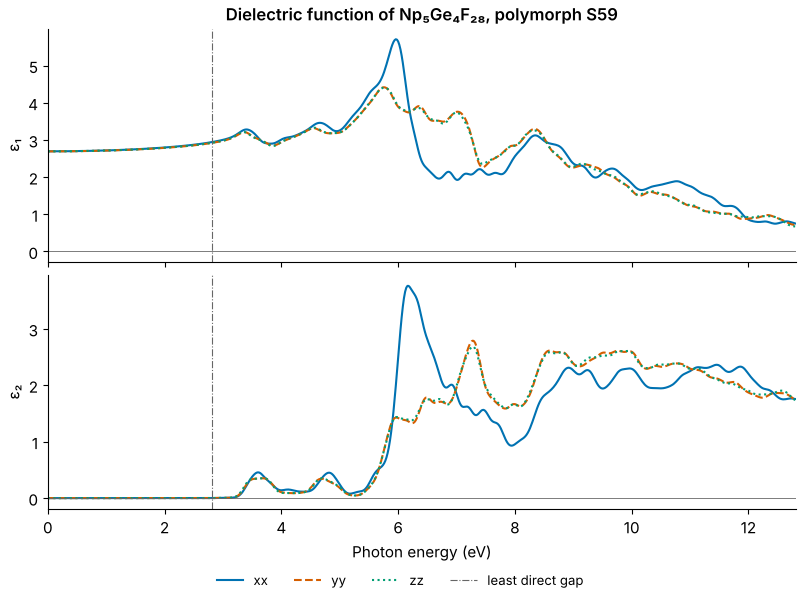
The real (top) and imaginary (bottom) diagonal parts of the dielectric tensor from independent transitions in r²SCAN+rVV10+U, with no correction to its gap, smoothed by 0.05 eV.

The table gives the tensor that results, in the axes above, each value as a mean over 0.02 eV. The complex index is n + ik = √ε, the absorption coefficient is α = 4πk/λ, and the reflectance face on is |(√ε − 1)/(√ε + 1)|². In the table n, k and α are those of the mean of the tensor's diagonal, and R is the mean over its three principal polarisations.

| Energy (eV) | ε₁ xx | ε₁ yy | ε₁ zz | ε₁ xy | ε₁ xz | ε₁ yz | ε₂ xx | ε₂ yy | ε₂ zz | ε₂ xy | ε₂ xz | ε₂ yz | n | k | α (1/µm) | R (%) |
| --- | --- | --- | --- | --- | --- | --- | --- | --- | --- | --- | --- | --- | --- | --- | --- | --- |
| 0.0 | 2.69 | 2.69 | 2.69 | 0.00 | 0.00 | 0.00 | 0.00 | 0.00 | 0.00 | 0.00 | 0.00 | 0.00 | 1.641 | 0.000 | 0.00 | 5.9 |
| 0.5 | 2.70 | 2.70 | 2.70 | 0.00 | 0.00 | 0.00 | 0.00 | 0.00 | 0.00 | 0.00 | 0.00 | 0.00 | 1.643 | 0.000 | 0.00 | 5.9 |
| 1.0 | 2.72 | 2.71 | 2.72 | 0.00 | 0.00 | 0.00 | 0.00 | 0.00 | 0.00 | 0.00 | 0.00 | 0.00 | 1.648 | 0.000 | 0.00 | 6.0 |
| 1.5 | 2.75 | 2.74 | 2.74 | 0.00 | 0.00 | 0.00 | 0.00 | 0.00 | 0.00 | 0.00 | 0.00 | 0.00 | 1.657 | 0.000 | 0.00 | 6.1 |
| 1.9 | 2.78 | 2.78 | 2.78 | 0.00 | 0.00 | 0.00 | 0.00 | 0.00 | 0.00 | 0.00 | 0.00 | 0.00 | 1.667 | 0.000 | 0.00 | 6.3 |
| 2.0 | 2.80 | 2.79 | 2.79 | 0.00 | 0.00 | 0.00 | 0.00 | 0.00 | 0.00 | 0.00 | 0.00 | 0.00 | 1.670 | 0.000 | 0.00 | 6.3 |
| 2.1 | 2.81 | 2.80 | 2.80 | 0.00 | 0.00 | 0.00 | 0.00 | 0.00 | 0.00 | 0.00 | 0.00 | 0.00 | 1.674 | 0.000 | 0.00 | 6.4 |
| 2.2 | 2.82 | 2.81 | 2.81 | 0.00 | 0.00 | 0.00 | 0.00 | 0.00 | 0.00 | 0.00 | 0.00 | 0.00 | 1.678 | 0.000 | 0.00 | 6.4 |
| 2.3 | 2.84 | 2.82 | 2.83 | 0.00 | 0.00 | 0.00 | 0.00 | 0.00 | 0.00 | 0.00 | 0.00 | 0.00 | 1.682 | 0.000 | 0.00 | 6.5 |
| 2.4 | 2.85 | 2.84 | 2.84 | 0.00 | 0.00 | 0.00 | 0.00 | 0.00 | 0.00 | 0.00 | 0.00 | 0.00 | 1.686 | 0.000 | 0.00 | 6.5 |
| 2.5 | 2.87 | 2.85 | 2.86 | 0.00 | 0.00 | 0.00 | 0.00 | 0.00 | 0.00 | 0.00 | 0.00 | 0.00 | 1.691 | 0.000 | 0.00 | 6.6 |
| 2.6 | 2.89 | 2.87 | 2.88 | 0.00 | 0.00 | 0.00 | 0.00 | 0.00 | 0.00 | 0.00 | 0.00 | 0.00 | 1.697 | 0.000 | 0.00 | 6.7 |
| 2.7 | 2.91 | 2.89 | 2.90 | 0.00 | 0.00 | 0.00 | 0.00 | 0.00 | 0.00 | 0.00 | 0.00 | 0.00 | 1.703 | 0.000 | 0.00 | 6.8 |
| 2.8 | 2.94 | 2.92 | 2.92 | 0.00 | 0.00 | 0.00 | 0.00 | 0.00 | 0.00 | 0.00 | 0.00 | 0.00 | 1.710 | 0.000 | 0.00 | 6.9 |
| 2.9 | 2.97 | 2.94 | 2.95 | 0.00 | 0.00 | 0.00 | 0.00 | 0.00 | 0.00 | 0.00 | 0.00 | 0.00 | 1.718 | 0.001 | 0.03 | 7.0 |
| 3.0 | 3.00 | 2.97 | 2.98 | 0.00 | 0.00 | 0.00 | 0.01 | 0.00 | 0.00 | 0.00 | 0.00 | 0.00 | 1.728 | 0.001 | 0.04 | 7.1 |
| 3.1 | 3.04 | 3.02 | 3.02 | 0.00 | 0.00 | 0.00 | 0.01 | 0.00 | 0.00 | 0.00 | 0.00 | 0.00 | 1.740 | 0.001 | 0.04 | 7.3 |
| 3.2 | 3.11 | 3.08 | 3.09 | 0.01 | 0.00 | 0.00 | 0.01 | 0.01 | 0.01 | 0.00 | 0.00 | 0.00 | 1.759 | 0.003 | 0.09 | 7.6 |
| 3.3 | 3.22 | 3.19 | 3.21 | 0.01 | 0.00 | 0.00 | 0.05 | 0.07 | 0.09 | 0.00 | 0.00 | 0.00 | 1.790 | 0.019 | 0.64 | 8.0 |
| 3.4 | 3.30 | 3.22 | 3.22 | 0.01 | -0.01 | 0.00 | 0.22 | 0.25 | 0.28 | 0.01 | 0.00 | 0.00 | 1.803 | 0.069 | 2.36 | 8.3 |
| 3.5 | 3.23 | 3.10 | 3.08 | -0.01 | -0.01 | 0.00 | 0.39 | 0.35 | 0.35 | 0.01 | -0.01 | 0.00 | 1.774 | 0.102 | 3.61 | 7.9 |
| 3.6 | 3.07 | 3.03 | 3.02 | 0.01 | 0.01 | 0.00 | 0.49 | 0.34 | 0.34 | 0.00 | -0.01 | 0.00 | 1.747 | 0.112 | 4.07 | 7.6 |
| 3.7 | 2.91 | 2.96 | 2.96 | 0.00 | 0.00 | 0.00 | 0.38 | 0.36 | 0.37 | 0.01 | 0.00 | 0.00 | 1.718 | 0.107 | 4.01 | 7.1 |
| 3.8 | 2.90 | 2.86 | 2.84 | -0.01 | 0.00 | 0.00 | 0.29 | 0.31 | 0.31 | 0.00 | 0.00 | 0.00 | 1.695 | 0.090 | 3.45 | 6.8 |
| 3.9 | 2.91 | 2.84 | 2.84 | -0.01 | 0.00 | 0.00 | 0.18 | 0.17 | 0.15 | 0.00 | 0.00 | 0.00 | 1.693 | 0.048 | 1.91 | 6.7 |
| 4.0 | 3.02 | 2.94 | 2.95 | 0.00 | 0.00 | 0.00 | 0.13 | 0.10 | 0.09 | -0.01 | 0.00 | 0.00 | 1.724 | 0.030 | 1.22 | 7.1 |
| 4.1 | 3.07 | 3.01 | 3.02 | 0.01 | 0.01 | 0.00 | 0.16 | 0.09 | 0.09 | -0.01 | 0.00 | 0.00 | 1.742 | 0.033 | 1.38 | 7.3 |
| 4.2 | 3.09 | 3.07 | 3.07 | 0.01 | 0.00 | 0.00 | 0.14 | 0.09 | 0.09 | 0.00 | 0.00 | 0.00 | 1.754 | 0.029 | 1.24 | 7.5 |
| 4.3 | 3.16 | 3.13 | 3.14 | 0.00 | 0.00 | 0.00 | 0.11 | 0.09 | 0.09 | 0.00 | 0.00 | 0.00 | 1.773 | 0.028 | 1.22 | 7.8 |
| 4.4 | 3.23 | 3.21 | 3.21 | 0.00 | 0.00 | 0.00 | 0.11 | 0.10 | 0.10 | 0.00 | 0.00 | 0.00 | 1.794 | 0.030 | 1.32 | 8.1 |
| 4.5 | 3.33 | 3.31 | 3.31 | 0.01 | 0.00 | 0.00 | 0.12 | 0.17 | 0.15 | 0.00 | 0.00 | 0.00 | 1.821 | 0.041 | 1.85 | 8.5 |
| 4.6 | 3.46 | 3.32 | 3.34 | 0.01 | 0.00 | 0.00 | 0.21 | 0.32 | 0.31 | 0.01 | 0.00 | 0.00 | 1.837 | 0.076 | 3.54 | 8.8 |
| 4.7 | 3.46 | 3.21 | 3.23 | -0.01 | 0.00 | 0.00 | 0.37 | 0.35 | 0.36 | 0.01 | -0.01 | 0.00 | 1.820 | 0.099 | 4.74 | 8.6 |
| 4.8 | 3.37 | 3.17 | 3.18 | 0.00 | 0.01 | 0.00 | 0.47 | 0.31 | 0.31 | 0.00 | -0.01 | 0.00 | 1.803 | 0.101 | 4.91 | 8.3 |
| 4.9 | 3.23 | 3.18 | 3.18 | 0.00 | 0.00 | 0.00 | 0.40 | 0.26 | 0.26 | 0.01 | 0.00 | 0.00 | 1.790 | 0.086 | 4.26 | 8.1 |
| 5.0 | 3.24 | 3.19 | 3.19 | 0.00 | 0.00 | 0.00 | 0.24 | 0.19 | 0.20 | 0.00 | 0.00 | 0.00 | 1.792 | 0.058 | 2.94 | 8.1 |
| 5.1 | 3.39 | 3.29 | 3.28 | 0.00 | 0.00 | 0.00 | 0.09 | 0.08 | 0.08 | 0.00 | 0.00 | 0.00 | 1.821 | 0.023 | 1.21 | 8.5 |
| 5.2 | 3.61 | 3.44 | 3.43 | 0.00 | 0.00 | 0.00 | 0.07 | 0.05 | 0.05 | -0.01 | 0.00 | 0.00 | 1.869 | 0.015 | 0.79 | 9.2 |
| 5.3 | 3.77 | 3.59 | 3.59 | 0.01 | 0.00 | 0.00 | 0.12 | 0.04 | 0.04 | 0.00 | 0.00 | 0.00 | 1.911 | 0.018 | 0.94 | 9.8 |
| 5.4 | 3.97 | 3.78 | 3.78 | 0.00 | 0.00 | 0.00 | 0.12 | 0.08 | 0.08 | 0.00 | 0.00 | 0.00 | 1.961 | 0.024 | 1.31 | 10.5 |
| 5.5 | 4.26 | 3.96 | 3.98 | 0.01 | -0.01 | 0.01 | 0.24 | 0.19 | 0.18 | 0.00 | 0.00 | 0.01 | 2.017 | 0.051 | 2.82 | 11.4 |
| 5.6 | 4.41 | 4.17 | 4.18 | 0.00 | 0.00 | -0.01 | 0.46 | 0.30 | 0.32 | 0.00 | -0.01 | 0.02 | 2.064 | 0.087 | 4.95 | 12.1 |
| 5.7 | 4.57 | 4.41 | 4.39 | 0.00 | 0.00 | -0.03 | 0.54 | 0.60 | 0.61 | 0.01 | 0.00 | 0.01 | 2.116 | 0.138 | 7.99 | 13.0 |
| 5.8 | 5.00 | 4.42 | 4.42 | -0.01 | -0.01 | -0.02 | 0.66 | 1.03 | 1.00 | -0.01 | 0.00 | -0.02 | 2.158 | 0.208 | 12.23 | 13.8 |
| 5.9 | 5.61 | 4.19 | 4.23 | 0.01 | -0.02 | 0.01 | 1.25 | 1.41 | 1.40 | -0.01 | -0.01 | -0.02 | 2.185 | 0.310 | 18.55 | 14.6 |
| 6.0 | 5.78 | 3.85 | 3.88 | 0.00 | 0.00 | 0.01 | 2.49 | 1.42 | 1.44 | -0.02 | -0.03 | -0.01 | 2.162 | 0.413 | 25.10 | 14.7 |
| 6.1 | 4.92 | 3.79 | 3.81 | 0.03 | 0.01 | 0.02 | 3.70 | 1.39 | 1.40 | -0.01 | -0.02 | 0.01 | 2.106 | 0.514 | 31.77 | 14.9 |
| 6.2 | 3.64 | 3.71 | 3.74 | -0.02 | 0.00 | -0.01 | 3.75 | 1.34 | 1.37 | -0.01 | 0.00 | 0.02 | 1.997 | 0.539 | 33.88 | 14.3 |
| 6.3 | 3.06 | 3.88 | 3.86 | 0.05 | -0.02 | -0.02 | 3.63 | 1.33 | 1.41 | -0.04 | -0.06 | 0.01 | 1.972 | 0.538 | 34.35 | 14.3 |
| 6.4 | 2.36 | 3.93 | 3.85 | 0.02 | 0.08 | -0.02 | 3.18 | 1.66 | 1.67 | 0.02 | -0.07 | -0.01 | 1.924 | 0.564 | 36.62 | 14.2 |
| 6.5 | 2.23 | 3.60 | 3.61 | 0.06 | 0.09 | -0.03 | 2.80 | 1.83 | 1.78 | -0.02 | 0.02 | -0.02 | 1.864 | 0.573 | 37.77 | 13.3 |
| 6.6 | 2.06 | 3.50 | 3.54 | 0.07 | 0.06 | 0.00 | 2.55 | 1.67 | 1.70 | 0.07 | 0.06 | -0.05 | 1.823 | 0.541 | 36.17 | 12.4 |
| 6.7 | 1.92 | 3.53 | 3.50 | 0.00 | -0.01 | 0.04 | 2.21 | 1.72 | 1.79 | 0.08 | 0.07 | -0.02 | 1.806 | 0.528 | 35.84 | 12.0 |
| 6.8 | 2.08 | 3.46 | 3.40 | -0.03 | -0.02 | 0.01 | 1.91 | 1.68 | 1.67 | 0.04 | -0.01 | 0.02 | 1.795 | 0.488 | 33.63 | 11.1 |
| 6.9 | 2.18 | 3.64 | 3.63 | -0.04 | 0.05 | -0.01 | 2.06 | 1.67 | 1.66 | 0.04 | 0.01 | 0.00 | 1.841 | 0.488 | 34.11 | 11.8 |
| 7.0 | 1.84 | 3.78 | 3.78 | -0.06 | 0.03 | -0.02 | 1.87 | 1.94 | 1.98 | -0.01 | 0.06 | -0.03 | 1.846 | 0.522 | 37.05 | 12.2 |
| 7.1 | 2.07 | 3.71 | 3.62 | -0.01 | -0.02 | 0.03 | 1.57 | 2.32 | 2.35 | -0.02 | 0.08 | -0.06 | 1.856 | 0.559 | 40.25 | 12.3 |
| 7.2 | 2.08 | 3.42 | 3.34 | -0.02 | -0.07 | 0.05 | 1.66 | 2.68 | 2.58 | -0.02 | 0.00 | -0.02 | 1.829 | 0.631 | 46.06 | 12.8 |
| 7.3 | 2.08 | 2.82 | 2.83 | 0.02 | 0.02 | 0.04 | 1.44 | 2.86 | 2.75 | -0.05 | -0.03 | 0.00 | 1.742 | 0.675 | 49.95 | 12.4 |
| 7.4 | 2.27 | 2.23 | 2.33 | 0.06 | 0.01 | 0.04 | 1.53 | 2.43 | 2.36 | 0.01 | 0.03 | 0.02 | 1.640 | 0.643 | 48.19 | 11.2 |
| 7.5 | 2.06 | 2.30 | 2.39 | 0.01 | -0.01 | 0.02 | 1.57 | 1.90 | 1.94 | 0.05 | 0.02 | 0.03 | 1.603 | 0.563 | 42.83 | 9.6 |
| 7.6 | 2.08 | 2.47 | 2.48 | -0.02 | -0.03 | 0.00 | 1.34 | 1.77 | 1.82 | 0.02 | 0.02 | 0.02 | 1.612 | 0.509 | 39.22 | 8.9 |
| 7.7 | 2.13 | 2.54 | 2.55 | 0.00 | -0.03 | 0.01 | 1.36 | 1.67 | 1.69 | 0.00 | -0.02 | 0.00 | 1.625 | 0.484 | 37.79 | 8.8 |
| 7.8 | 2.05 | 2.66 | 2.64 | 0.01 | 0.01 | 0.04 | 1.13 | 1.58 | 1.60 | 0.02 | -0.02 | 0.01 | 1.626 | 0.443 | 35.01 | 8.3 |
| 7.9 | 2.30 | 2.84 | 2.84 | -0.01 | 0.01 | 0.04 | 0.92 | 1.60 | 1.60 | 0.02 | 0.00 | 0.05 | 1.681 | 0.408 | 32.70 | 8.5 |
| 8.0 | 2.58 | 2.83 | 2.82 | -0.01 | 0.00 | -0.02 | 0.95 | 1.70 | 1.69 | 0.01 | 0.01 | 0.05 | 1.709 | 0.423 | 34.30 | 9.1 |
| 8.1 | 2.73 | 2.95 | 2.97 | -0.02 | 0.00 | -0.01 | 1.04 | 1.60 | 1.58 | 0.01 | 0.01 | 0.00 | 1.745 | 0.403 | 33.07 | 9.3 |
| 8.2 | 2.92 | 3.14 | 3.17 | -0.02 | 0.00 | 0.01 | 1.10 | 1.72 | 1.74 | 0.00 | 0.01 | 0.03 | 1.805 | 0.421 | 34.99 | 10.3 |
| 8.3 | 3.13 | 3.31 | 3.28 | -0.01 | 0.00 | -0.02 | 1.34 | 1.94 | 1.99 | -0.01 | 0.00 | 0.04 | 1.861 | 0.472 | 39.69 | 11.5 |
| 8.4 | 3.12 | 3.28 | 3.22 | 0.01 | 0.00 | -0.03 | 1.67 | 2.29 | 2.27 | -0.02 | 0.01 | 0.00 | 1.874 | 0.554 | 47.19 | 12.5 |
| 8.5 | 2.96 | 3.07 | 3.06 | 0.02 | 0.00 | -0.01 | 1.83 | 2.56 | 2.53 | 0.00 | 0.00 | 0.00 | 1.849 | 0.624 | 53.75 | 13.1 |
| 8.6 | 2.90 | 2.76 | 2.76 | 0.02 | 0.01 | -0.03 | 1.89 | 2.63 | 2.60 | 0.02 | 0.01 | 0.00 | 1.800 | 0.660 | 57.49 | 13.1 |
| 8.7 | 2.87 | 2.61 | 2.63 | 0.00 | -0.01 | -0.02 | 2.01 | 2.57 | 2.55 | 0.04 | 0.01 | -0.02 | 1.776 | 0.670 | 59.06 | 12.9 |
| 8.8 | 2.80 | 2.48 | 2.49 | -0.02 | 0.00 | -0.01 | 2.20 | 2.60 | 2.60 | 0.03 | 0.00 | -0.03 | 1.757 | 0.702 | 62.62 | 13.2 |
| 8.9 | 2.57 | 2.28 | 2.30 | -0.04 | 0.00 | 0.04 | 2.33 | 2.54 | 2.53 | 0.00 | 0.01 | -0.05 | 1.705 | 0.723 | 65.26 | 13.1 |
| 9.0 | 2.34 | 2.24 | 2.26 | -0.01 | -0.01 | 0.07 | 2.27 | 2.37 | 2.36 | -0.01 | 0.01 | 0.01 | 1.665 | 0.701 | 63.90 | 12.3 |
| 9.1 | 2.32 | 2.30 | 2.36 | 0.00 | 0.00 | 0.03 | 2.16 | 2.33 | 2.34 | 0.00 | 0.01 | 0.05 | 1.670 | 0.681 | 62.83 | 12.0 |
| 9.2 | 2.29 | 2.35 | 2.37 | 0.00 | -0.01 | 0.01 | 2.27 | 2.36 | 2.44 | -0.01 | 0.01 | 0.03 | 1.681 | 0.702 | 65.41 | 12.4 |
| 9.3 | 2.04 | 2.31 | 2.25 | 0.00 | -0.01 | 0.02 | 2.26 | 2.46 | 2.51 | 0.01 | 0.00 | 0.04 | 1.653 | 0.729 | 68.68 | 12.6 |
| 9.4 | 1.96 | 2.27 | 2.19 | -0.02 | -0.01 | -0.02 | 2.03 | 2.49 | 2.49 | 0.01 | 0.00 | 0.05 | 1.629 | 0.717 | 68.29 | 12.2 |
| 9.5 | 2.11 | 2.16 | 2.13 | -0.01 | -0.01 | -0.01 | 1.92 | 2.60 | 2.54 | -0.01 | 0.01 | 0.00 | 1.629 | 0.722 | 69.49 | 12.3 |
| 9.6 | 2.22 | 2.04 | 2.05 | 0.00 | -0.01 | 0.03 | 2.00 | 2.55 | 2.51 | -0.01 | -0.01 | 0.03 | 1.622 | 0.725 | 70.59 | 12.4 |
| 9.7 | 2.24 | 2.01 | 2.04 | 0.01 | 0.00 | -0.01 | 2.14 | 2.60 | 2.57 | 0.00 | 0.01 | 0.07 | 1.630 | 0.747 | 73.48 | 12.8 |
| 9.8 | 2.11 | 1.86 | 1.89 | -0.01 | -0.02 | -0.04 | 2.28 | 2.61 | 2.61 | 0.02 | 0.00 | 0.05 | 1.601 | 0.781 | 77.61 | 13.2 |
| 9.9 | 1.98 | 1.80 | 1.80 | -0.02 | 0.00 | -0.05 | 2.28 | 2.58 | 2.60 | -0.01 | -0.01 | 0.02 | 1.576 | 0.790 | 79.26 | 13.2 |
| 10.0 | 1.83 | 1.65 | 1.63 | 0.01 | 0.00 | -0.04 | 2.31 | 2.62 | 2.61 | -0.01 | 0.00 | 0.01 | 1.540 | 0.816 | 82.70 | 13.5 |
| 10.1 | 1.67 | 1.48 | 1.50 | 0.00 | -0.01 | -0.03 | 2.20 | 2.47 | 2.42 | 0.02 | 0.01 | 0.00 | 1.479 | 0.799 | 81.76 | 12.8 |
| 10.2 | 1.64 | 1.52 | 1.57 | -0.02 | -0.02 | -0.03 | 2.03 | 2.30 | 2.31 | 0.01 | 0.00 | 0.00 | 1.466 | 0.755 | 78.06 | 11.8 |
| 10.3 | 1.72 | 1.61 | 1.61 | -0.01 | -0.01 | -0.01 | 1.95 | 2.29 | 2.29 | 0.00 | -0.02 | 0.01 | 1.479 | 0.735 | 76.76 | 11.5 |
| 10.4 | 1.77 | 1.57 | 1.62 | -0.02 | 0.00 | -0.03 | 1.95 | 2.36 | 2.36 | 0.00 | -0.01 | 0.02 | 1.488 | 0.747 | 78.77 | 11.8 |
| 10.5 | 1.79 | 1.53 | 1.54 | -0.01 | 0.01 | -0.04 | 1.94 | 2.32 | 2.37 | -0.02 | -0.02 | 0.01 | 1.476 | 0.748 | 79.63 | 11.8 |
| 10.6 | 1.84 | 1.53 | 1.51 | 0.01 | 0.02 | -0.05 | 1.96 | 2.34 | 2.36 | -0.01 | 0.01 | 0.00 | 1.480 | 0.751 | 80.70 | 11.9 |
| 10.7 | 1.87 | 1.46 | 1.46 | 0.00 | -0.01 | -0.05 | 2.00 | 2.39 | 2.38 | 0.01 | 0.02 | -0.03 | 1.477 | 0.764 | 82.86 | 12.2 |
| 10.8 | 1.90 | 1.38 | 1.37 | -0.02 | -0.02 | -0.02 | 2.11 | 2.39 | 2.39 | -0.01 | 0.00 | -0.02 | 1.470 | 0.781 | 85.54 | 12.5 |
| 10.9 | 1.81 | 1.28 | 1.27 | 0.01 | 0.00 | -0.02 | 2.21 | 2.37 | 2.34 | -0.02 | -0.02 | -0.02 | 1.446 | 0.798 | 88.18 | 12.8 |
| 11.0 | 1.77 | 1.22 | 1.25 | 0.01 | 0.00 | -0.01 | 2.24 | 2.28 | 2.28 | 0.00 | 0.00 | -0.01 | 1.429 | 0.793 | 88.44 | 12.6 |
| 11.1 | 1.67 | 1.21 | 1.23 | 0.01 | 0.01 | -0.03 | 2.33 | 2.28 | 2.30 | 0.00 | -0.01 | 0.00 | 1.422 | 0.809 | 91.06 | 12.9 |
| 11.2 | 1.55 | 1.12 | 1.11 | 0.00 | 0.02 | -0.04 | 2.31 | 2.26 | 2.28 | 0.02 | 0.01 | -0.01 | 1.391 | 0.821 | 93.15 | 13.0 |
| 11.3 | 1.51 | 1.06 | 1.05 | -0.02 | -0.01 | -0.04 | 2.30 | 2.16 | 2.19 | 0.00 | 0.02 | -0.04 | 1.366 | 0.812 | 92.95 | 12.8 |
| 11.4 | 1.45 | 1.08 | 1.05 | -0.01 | -0.02 | -0.02 | 2.35 | 2.13 | 2.12 | -0.01 | -0.01 | -0.05 | 1.360 | 0.810 | 93.54 | 12.7 |
| 11.5 | 1.29 | 1.03 | 1.01 | 0.00 | 0.00 | 0.00 | 2.37 | 2.11 | 2.09 | -0.02 | -0.02 | -0.03 | 1.335 | 0.820 | 95.59 | 12.8 |
| 11.6 | 1.20 | 1.01 | 1.02 | 0.03 | 0.01 | -0.02 | 2.25 | 2.04 | 2.03 | 0.00 | 0.00 | -0.01 | 1.312 | 0.803 | 94.40 | 12.4 |
| 11.7 | 1.24 | 1.02 | 1.01 | 0.01 | 0.00 | -0.04 | 2.23 | 2.05 | 2.04 | 0.04 | -0.01 | -0.05 | 1.316 | 0.801 | 94.97 | 12.4 |
| 11.8 | 1.18 | 0.92 | 0.94 | -0.04 | 0.02 | 0.01 | 2.31 | 2.06 | 2.00 | 0.02 | -0.01 | -0.07 | 1.297 | 0.819 | 97.91 | 12.8 |
| 11.9 | 0.99 | 0.86 | 0.95 | -0.02 | 0.02 | 0.02 | 2.34 | 1.94 | 1.93 | -0.02 | 0.02 | -0.03 | 1.266 | 0.817 | 98.58 | 12.7 |
| 12.0 | 0.84 | 0.89 | 0.92 | 0.00 | 0.01 | 0.01 | 2.20 | 1.87 | 1.92 | -0.02 | 0.02 | -0.04 | 1.237 | 0.806 | 98.00 | 12.5 |
| 12.1 | 0.81 | 0.90 | 0.92 | 0.00 | -0.01 | 0.02 | 2.08 | 1.83 | 1.84 | 0.00 | 0.02 | -0.03 | 1.221 | 0.784 | 96.19 | 12.0 |
| 12.2 | 0.79 | 0.92 | 0.95 | 0.00 | -0.01 | 0.02 | 1.97 | 1.78 | 1.84 | 0.00 | 0.02 | -0.04 | 1.214 | 0.767 | 94.79 | 11.6 |
| 12.3 | 0.82 | 0.99 | 0.95 | 0.01 | -0.02 | 0.02 | 1.93 | 1.79 | 1.83 | -0.01 | 0.02 | -0.03 | 1.221 | 0.757 | 94.40 | 11.3 |
| 12.4 | 0.75 | 0.96 | 0.95 | 0.00 | -0.03 | 0.04 | 1.90 | 1.86 | 1.85 | 0.02 | 0.00 | -0.05 | 1.217 | 0.769 | 96.71 | 11.6 |
| 12.5 | 0.75 | 0.89 | 0.92 | -0.03 | -0.01 | 0.07 | 1.78 | 1.86 | 1.89 | 0.01 | -0.01 | -0.01 | 1.201 | 0.768 | 97.29 | 11.6 |
| 12.6 | 0.81 | 0.83 | 0.81 | -0.03 | -0.01 | 0.04 | 1.74 | 1.86 | 1.91 | -0.01 | 0.00 | 0.02 | 1.189 | 0.773 | 98.77 | 11.8 |
| 12.7 | 0.81 | 0.75 | 0.70 | -0.02 | -0.02 | 0.02 | 1.77 | 1.82 | 1.83 | -0.04 | -0.02 | 0.01 | 1.164 | 0.777 | 100.03 | 11.9 |
| 12.8 | 0.74 | 0.71 | 0.67 | 0.02 | 0.00 | 0.03 | 1.75 | 1.72 | 1.71 | -0.04 | -0.02 | 0.01 | 1.135 | 0.762 | 98.85 | 11.7 |
| 13.0 | 0.77 | 0.66 | 0.70 | 0.01 | 0.01 | 0.01 | 1.71 | 1.62 | 1.59 | 0.02 | 0.01 | 0.03 | 1.118 | 0.733 | 96.64 | 11.0 |
| 13.5 | 0.68 | 0.72 | 0.71 | -0.01 | -0.01 | -0.02 | 1.27 | 1.34 | 1.34 | -0.01 | -0.04 | 0.00 | 1.049 | 0.628 | 85.90 | 8.6 |
| 14.0 | 0.81 | 0.76 | 0.77 | -0.01 | 0.00 | 0.00 | 1.38 | 1.36 | 1.31 | 0.00 | 0.01 | 0.00 | 1.082 | 0.624 | 88.55 | 8.4 |
| 14.5 | 0.67 | 0.76 | 0.75 | 0.00 | 0.00 | 0.00 | 1.30 | 1.35 | 1.35 | -0.01 | 0.00 | 0.00 | 1.061 | 0.629 | 92.46 | 8.6 |
| 15.0 | 0.71 | 0.77 | 0.77 | -0.01 | -0.01 | -0.01 | 1.10 | 1.28 | 1.26 | 0.00 | 0.00 | -0.01 | 1.043 | 0.581 | 88.31 | 7.5 |
| 15.5 | 0.69 | 0.72 | 0.72 | 0.01 | 0.00 | -0.01 | 1.06 | 1.16 | 1.16 | 0.00 | -0.01 | -0.01 | 1.010 | 0.558 | 87.62 | 7.2 |
| 16.0 | 0.69 | 0.69 | 0.68 | -0.01 | -0.01 | 0.01 | 0.94 | 1.08 | 1.08 | 0.00 | 0.00 | -0.01 | 0.981 | 0.526 | 85.32 | 6.6 |
| 16.5 | 0.83 | 0.73 | 0.73 | 0.02 | 0.00 | 0.00 | 0.88 | 0.94 | 0.97 | -0.02 | -0.01 | 0.00 | 0.992 | 0.470 | 78.57 | 5.3 |
| 17.0 | 0.85 | 0.78 | 0.75 | 0.00 | 0.01 | 0.01 | 0.87 | 0.93 | 0.95 | 0.00 | 0.01 | 0.01 | 1.002 | 0.457 | 78.77 | 5.0 |
| 17.5 | 0.89 | 0.86 | 0.87 | 0.00 | -0.01 | -0.01 | 0.83 | 0.92 | 0.92 | 0.01 | -0.01 | 0.00 | 1.030 | 0.431 | 76.48 | 4.3 |
| 18.0 | 0.95 | 0.81 | 0.82 | 0.00 | 0.00 | -0.01 | 0.84 | 0.90 | 0.89 | 0.00 | 0.00 | 0.00 | 1.021 | 0.430 | 78.53 | 4.4 |
| 18.5 | 0.94 | 0.85 | 0.83 | 0.01 | -0.01 | 0.01 | 0.87 | 0.91 | 0.91 | -0.01 | 0.00 | 0.00 | 1.032 | 0.434 | 81.46 | 4.4 |
| 19.0 | 0.96 | 0.81 | 0.83 | -0.02 | 0.00 | -0.01 | 0.82 | 0.89 | 0.88 | -0.01 | 0.00 | -0.01 | 1.023 | 0.423 | 81.53 | 4.3 |
| 19.5 | 0.89 | 0.83 | 0.83 | 0.00 | 0.01 | -0.01 | 0.96 | 0.87 | 0.89 | -0.01 | -0.01 | -0.01 | 1.022 | 0.442 | 87.29 | 4.6 |
| 20.0 | 0.84 | 0.82 | 0.80 | 0.00 | -0.01 | -0.01 | 0.88 | 0.81 | 0.81 | 0.00 | 0.00 | 0.00 | 0.998 | 0.418 | 84.76 | 4.2 |
| 20.5 | 0.81 | 0.85 | 0.84 | 0.00 | 0.01 | 0.00 | 0.82 | 0.79 | 0.80 | -0.01 | -0.01 | -0.01 | 0.998 | 0.402 | 83.54 | 3.9 |
| 21.0 | 0.83 | 0.85 | 0.85 | 0.00 | -0.01 | 0.00 | 0.79 | 0.82 | 0.82 | 0.00 | -0.01 | 0.00 | 1.003 | 0.402 | 85.61 | 3.9 |
| 21.5 | 0.91 | 0.87 | 0.87 | 0.01 | 0.00 | 0.01 | 0.78 | 0.78 | 0.78 | -0.01 | -0.01 | 0.00 | 1.015 | 0.383 | 83.57 | 3.5 |
| 22.0 | 0.94 | 0.86 | 0.87 | 0.01 | -0.01 | 0.00 | 0.72 | 0.83 | 0.82 | 0.00 | 0.01 | 0.01 | 1.020 | 0.386 | 86.06 | 3.6 |
| 22.5 | 0.96 | 0.83 | 0.82 | -0.01 | -0.01 | 0.00 | 0.72 | 0.81 | 0.81 | -0.01 | 0.00 | -0.01 | 1.010 | 0.384 | 87.64 | 3.6 |
| 23.0 | 1.06 | 0.87 | 0.86 | -0.01 | 0.00 | 0.01 | 0.77 | 0.73 | 0.73 | -0.01 | 0.00 | 0.00 | 1.030 | 0.360 | 83.92 | 3.1 |
| 23.5 | 1.15 | 1.01 | 0.99 | 0.00 | 0.00 | 0.00 | 0.75 | 0.64 | 0.64 | 0.00 | 0.00 | 0.00 | 1.072 | 0.316 | 75.18 | 2.4 |
| 24.0 | 1.47 | 1.28 | 1.27 | 0.00 | -0.01 | 0.01 | 0.81 | 0.74 | 0.75 | -0.02 | 0.00 | 0.00 | 1.200 | 0.320 | 77.77 | 2.9 |
| 24.5 | 1.67 | 1.39 | 1.39 | 0.01 | -0.01 | -0.01 | 2.12 | 1.58 | 1.57 | -0.03 | -0.01 | 0.01 | 1.375 | 0.638 | 158.48 | 9.0 |

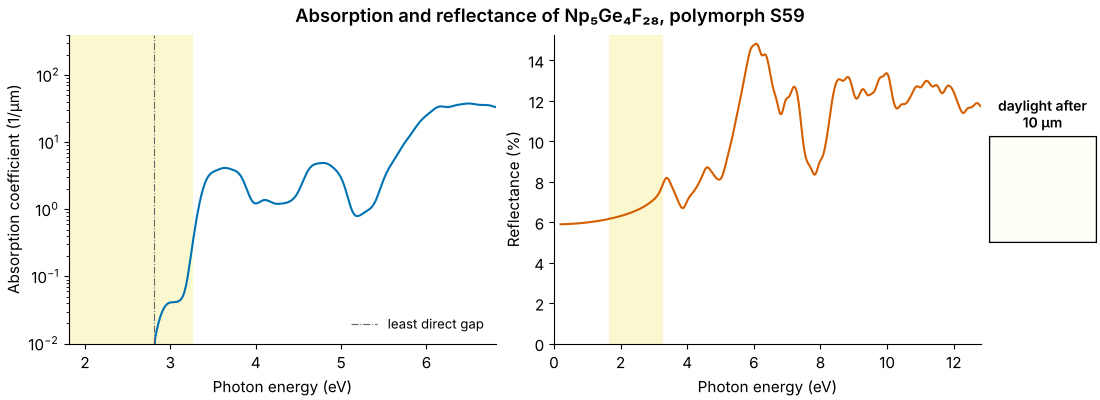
The absorption coefficient of the mean permittivity (left), and the reflectance face on as a mean over polarisations, smoothed by 0.05 eV (middle), with no correction to its gap. Yellow marks the visible range. The square is the colour of daylight after 10 µm of the crystal, with no loss to reflection.

Daylight that has passed 10 µm of the crystal has the CIELAB coordinates L* 100, a* -2, b* 4, which is colourless. Daylight and the eye are the CIE's standards, D65 and the observer of 1931. Excitons, which are left out, absorb below the gap, and so could colour it.

These are the most prominent peaks of the mean ε₂ between bands below 13 eV, after smoothing by 0.1 eV. The shares are those of the transitions within 0.25 eV of each, by the shells on which they start and end.

| Energy (eV) | ε₂ | Largest shares |
| --- | --- | --- |
| 3.62 | 0.36 | F p → Np f 40%, Ge s → Np f 36% and Ge p → Np f 12% |
| 4.76 | 0.34 | F p → Np f 41%, Ge s → Np f 37% and Ge p → Np f 12% |
| 6.34 | 2.14 | F p → Np f 16%, F p → Np d 13% and F p → Ge p 11% |
| 7.26 | 2.25 | F p → Np f 24%, F p → Np d 13% and Ge s → Np d 11% |
| 9.88 | 2.49 | F p → Np d 32%, F p → Ge p 16% and F p → Np f 16% |

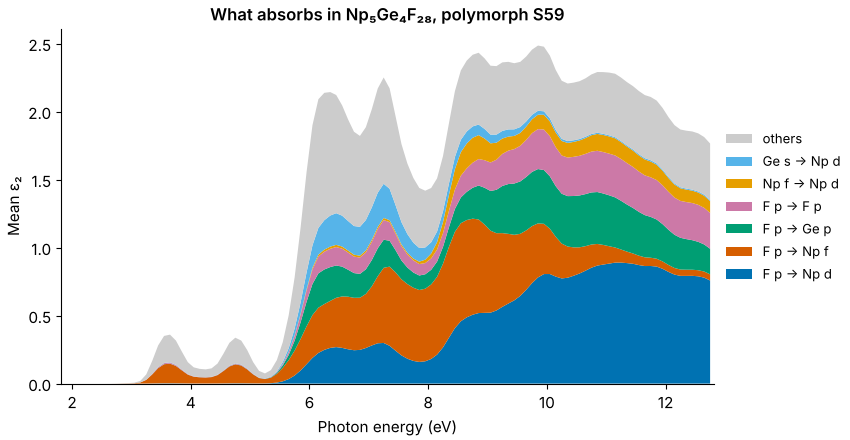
The mean ε₂, with no correction to its gap, smoothed by 0.1 eV and split by the shells on which its transitions start and end. The shares are those at the coarser mesh's points, by the states' weights in the atoms' spheres.

#### Energy loss and films

A fast electron loses energy in proportion to −Im(1/ε), which peaks at a plasmon, where ε₁ passes through zero. A peak at which ε₁ stays far from zero comes from transitions between bands, and the main plasmon can lie above the range shown. Local fields, which are left out, move such peaks, and transitions above 30 eV count here only by their static part.

A free-standing film of thickness d passes the share |(1 − r²) e^(iδ) / (1 − r² e^(2iδ))|² of the light, with r = (√ε − 1)/(√ε + 1) and δ = 2π √ε d/λ. The table gives it in %, for the mean permittivity.

| Wavelength (nm) | 50 nm | 200 nm | 1000 nm |
| --- | --- | --- | --- |
| 193 | 13.4 | 0.1 | 0.0 |
| 248 | 71.9 | 50.5 | 4.4 |
| 355 | 62.7 | 45.1 | 2.4 |
| 405 | 75.7 | 82.3 | 73.0 |
| 486 | 80.6 | 78.6 | 99.8 |
| 589 | 85.0 | 95.2 | 83.1 |
| 656 | 87.3 | 99.9 | 98.2 |
| 1064 | 94.4 | 80.9 | 97.4 |
| 1550 | 97.2 | 79.7 | 96.3 |
| 2500 | 98.9 | 87.4 | 84.3 |

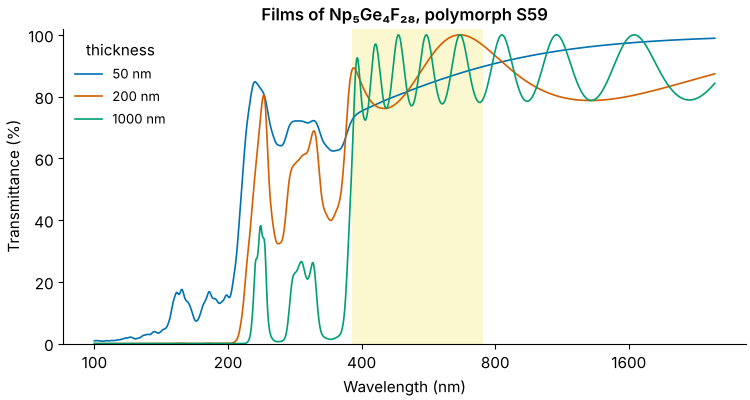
The transmittance of free-standing films of fine grains, with their interference fringes, with no correction to its gap. Yellow marks the visible range.

#### Refractive index

Under the gap the principal indices are the roots of the tensor's eigenvalues, and the birefringence is the greatest less the least. The lattice's part, which lowers the index in the infrared, is left out.

| Wavelength (nm) | Least | Middle | Greatest | Mean | Birefringence |
| --- | --- | --- | --- | --- | --- |
| 486 | 1.692 | 1.693 | 1.697 | 1.694 | 0.005 |
| 589 | 1.673 | 1.673 | 1.676 | 1.674 | 0.004 |
| 656 | 1.666 | 1.666 | 1.669 | 1.667 | 0.003 |
| 1064 | 1.649 | 1.650 | 1.651 | 1.650 | 0.002 |
| 1550 | 1.644 | 1.645 | 1.646 | 1.645 | 0.002 |
| 2500 | 1.642 | 1.643 | 1.643 | 1.643 | 0.002 |
| 5000 | 1.641 | 1.642 | 1.642 | 1.641 | 0.002 |

The Abbe number is (n₅₈₉ − 1)/(n₄₈₆ − n₆₅₆) = 0.6741/0.02715 = 25. Infrared phonons and excitons, which are missing, would both lower it.

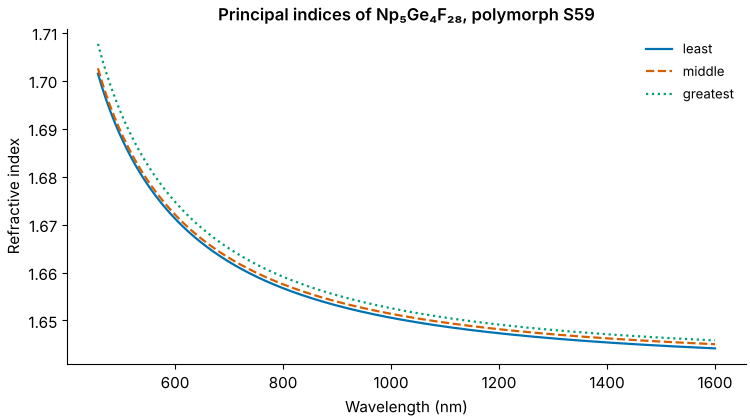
The three principal refractive indices where the crystal doesn't absorb by direct transitions, with no correction to its gap. The lattice's part is left out.

Up to 2.11 eV the mean permittivity fits Sellmeier's form n² = 2.0003 + 0.6928 λ²/(λ² − 0.04727), with λ in µm, and misses by 4.1e-05 as a root mean square. From it come the group index, n − λ dn/dλ, and the dispersion of the group velocity, λ³/(2πc²) d²n/dλ². The lattice's part, which turns the dispersion negative in the infrared, is left out.

| Wavelength (nm) | Index | Group index | Dispersion (fs²/mm) |
| --- | --- | --- | --- |
| 589 | 1.674 | 1.750 | 283 |
| 656 | 1.667 | 1.725 | 232 |
| 1064 | 1.650 | 1.669 | 114 |
| 1550 | 1.645 | 1.654 | 73 |
| 2500 | 1.643 | 1.646 | 43 |

#### Error bars

Each value was found again from the coarser mesh's spectrum, and its error bar is the size of the change. That covers the sampling of the Brillouin zone alone. Neither covers excitons, local fields or the lattice's motion.

|  | Finer mesh | Coarser mesh | ± |
| --- | --- | --- | --- |
| Mean electronic permittivity | 2.693 | 2.693 | 0.000 |
| Least principal permittivity | 2.690 | 2.690 | 0.000 |
| Greatest principal permittivity | 2.695 | 2.695 | 0.001 |
| Mean index at 589 nm | 1.6741 | 1.6741 | 0.0001 |
| Birefringence at 589 nm without local fields | 0.0036 | 0.0032 | 0.0004 |
| Abbe number | 24.8 | 24.9 | 0.1 |
| Energy at which absorption first reaches 1 per µm (eV) | 3.327 | 3.342 | 0.016 |
| Absorption 0.5 eV above the least direct gap (1/µm) | 0.79 | 0.58 | 0.21 |
| Absorption 1 eV above the least direct gap (1/µm) | 3.31 | 2.22 | 1.09 |
| Reflectance at 589 nm (%) | 6.35 | 6.35 | 0.00 |

#### Limits

No hybrid's gap was found, because the electrons didn't settle, so the spectrum keeps r²SCAN+rVV10+U's gap, which is probably too narrow.

The filling of the f shell comes from one start, and other fillings weren't searched here.

Local fields differ between the axes, so they can change the birefringence by far more than its error bar here. A self-consistent response to a field includes them, and this spectrum doesn't.

Gaussians at a few k-points give the absorption just above the edge as separate bumps, and what they spill under the least direct gap is cut from ε₂ but kept in ε₁. So the onset and any thin film's efficiency are rough.

Transitions within an open shell (d–d or f–f), which are weak but can set a crystal's colour, aren't described by independent electrons. Nor are the multiplets and the pull of a hole left in such a shell, so an edge that starts on one is rough.



Further known sources of error: the limited number of empty bands.

## Carrier masses of Np5Ge4F28 (S59)

The bands are VASP's, in r²SCAN, with a Hubbard U where the polymorph has one.

The values are those of state S59, which stands for the polymorph.

### The bands

The cell, in Å, is the one relaxed in r²SCAN+rVV10, with 37 atoms. Tensors below are in its Cartesian frame, directions in square brackets are the nearest short multiples of its vectors, within 8°, and k-points are fractions of its reciprocal vectors.

```
    5.1625     0.0112     0.0136
    2.5488    10.4007     0.0096
    2.5565     0.0098    10.3903
```

The density was found in r²SCAN+U without spin–orbit coupling, in VASP, with plane waves to 500 eV on a 5×3×3 mesh. rVV10, which serves the forces, is left out. The density didn't settle in a first try, of 100 steps, which the time below includes. U − J is 5.3 eV on Np f, as fixed by matching HSE06's gap in this compound. The moments were started opposed, as in the lowest of the calculated orders, and the cell ended with 9.0 μB. That state is kept at every temperature. That parts the two spins' edges by 4 meV for holes and 445 meV for electrons. Once heat disorders the moments both spins would count alike, which can double a band's effective density of states and add up to (k/e) ln 2 to the size of its Seebeck coefficient.

VASP printed these iterations, with the energy, its change and the residuals:

```
       N       E                     dE             d eps       ncg     rms          rms(c)
DAV:   1     0.637447269445E+04    0.63745E+04   -0.13145E+05 26316   0.280E+03
DAV:   2     0.156572277245E+04   -0.48087E+04   -0.43769E+04 20400   0.104E+03
DAV:   3    -0.319948980015E+03   -0.18857E+04   -0.15758E+04 27186   0.414E+02
DAV:   4    -0.724813438276E+03   -0.40486E+03   -0.39226E+03 27513   0.218E+02
DAV:   5    -0.758119975655E+03   -0.33307E+02   -0.33028E+02 33474   0.782E+01
DAV:   6    -0.759963621361E+03   -0.18436E+01   -0.18360E+01 37002   0.155E+01    0.394E+01
DAV:   7    -0.656845145891E+03    0.10312E+03   -0.22941E+01 25626   0.283E+01    0.391E+01
DAV:   8    -0.657719912447E+03   -0.87477E+00   -0.17345E+00 31548   0.457E+00    0.372E+01
DAV:   9    -0.664066328399E+03   -0.63464E+01   -0.94760E+00 35544   0.161E+01    0.277E+01
DAV:  10    -0.664608362006E+03   -0.54203E+00   -0.40329E+01 35472   0.391E+01    0.181E+01
DAV:  11    -0.666587284549E+03   -0.19789E+01   -0.98483E+00 25338   0.105E+01    0.181E+01
DAV:  12    -0.667338736847E+03   -0.75145E+00   -0.65064E-01 36318   0.418E+00    0.172E+01
DAV:  13    -0.671256652667E+03   -0.39179E+01   -0.24879E+00 29892   0.172E+01    0.927E+00
DAV:  14    -0.671898233238E+03   -0.64158E+00   -0.22440E+00 33510   0.112E+01    0.743E+00
DAV:  15    -0.672391451740E+03   -0.49322E+00   -0.75199E-01 29550   0.622E+00    0.541E+00
DAV:  16    -0.672533538215E+03   -0.14209E+00   -0.24654E-01 33357   0.295E+00    0.413E+00
DAV:  17    -0.672547688818E+03   -0.14151E-01   -0.16087E-01 33411   0.308E+00    0.323E+00
DAV:  18    -0.672613334662E+03   -0.65646E-01   -0.15562E-01 36075   0.400E+00    0.223E+00
DAV:  19    -0.672692705383E+03   -0.79371E-01   -0.11745E-01 32403   0.242E+00    0.173E+00
DAV:  20    -0.672782834430E+03   -0.90129E-01   -0.88566E-02 31026   0.145E+00    0.149E+00
DAV:  21    -0.672804144222E+03   -0.21310E-01   -0.44867E-02 27489   0.663E-01    0.146E+00
DAV:  22    -0.672803619599E+03    0.52462E-03   -0.49310E-03 33033   0.217E-01    0.146E+00
DAV:  23    -0.672803875100E+03   -0.25550E-03   -0.32290E-04 21990   0.622E-02    0.145E+00
DAV:  24    -0.672800323344E+03    0.35518E-02   -0.47199E-05 13440   0.614E-02    0.146E+00
DAV:  25    -0.672794499347E+03    0.58240E-02   -0.92159E-05 14331   0.690E-02    0.147E+00
DAV:  26    -0.672819067167E+03   -0.24568E-01   -0.76043E-04 21324   0.327E-01    0.144E+00
DAV:  27    -0.673009357378E+03   -0.19029E+00   -0.48106E-02 32502   0.188E+00    0.129E+00
DAV:  28    -0.673007835076E+03    0.15223E-02   -0.12466E-02 23646   0.399E-01    0.129E+00
DAV:  29    -0.672996168060E+03    0.11667E-01   -0.72532E-04 27066   0.208E-01    0.131E+00
DAV:  30    -0.673210706719E+03   -0.21454E+00   -0.46981E-02 35364   0.210E+00    0.141E+00
DAV:  31    -0.673246670351E+03   -0.35964E-01   -0.15029E-02 33960   0.652E-01    0.139E+00
DAV:  32    -0.673283090702E+03   -0.36420E-01   -0.35670E-03 33510   0.493E-01    0.149E+00
DAV:  33    -0.673689079734E+03   -0.40599E+00   -0.15469E-01 36696   0.369E+00    0.188E+00
DAV:  34    -0.673734992430E+03   -0.45913E-01   -0.50891E-02 27228   0.818E-01    0.208E+00
DAV:  35    -0.673790825757E+03   -0.55833E-01   -0.45894E-03 32808   0.563E-01    0.212E+00
DAV:  36    -0.674097305714E+03   -0.30648E+00   -0.10300E-01 33960   0.343E+00    0.287E+00
DAV:  37    -0.674208508238E+03   -0.11120E+00   -0.64308E-02 33330   0.150E+00    0.313E+00
DAV:  38    -0.674235789226E+03   -0.27281E-01   -0.23185E-02 27912   0.561E-01    0.321E+00
DAV:  39    -0.674292445856E+03   -0.56657E-01   -0.72576E-03 31116   0.865E-01    0.309E+00
DAV:  40    -0.674504448090E+03   -0.21200E+00   -0.79629E-02 32979   0.320E+00    0.319E+00
DAV:  41    -0.674492590475E+03    0.11858E-01   -0.29403E-02 28956   0.937E-01    0.298E+00
DAV:  42    -0.674538346487E+03   -0.45756E-01   -0.79166E-03 30747   0.768E-01    0.299E+00
DAV:  43    -0.674609151757E+03   -0.70805E-01   -0.10800E-02 35094   0.106E+00    0.303E+00
DAV:  44    -0.674707195966E+03   -0.98044E-01   -0.23474E-02 35148   0.158E+00    0.284E+00
DAV:  45    -0.674769013142E+03   -0.61817E-01   -0.48265E-02 34779   0.203E+00    0.259E+00
DAV:  46    -0.674761810702E+03    0.72024E-02   -0.25383E-02 24537   0.642E-01    0.257E+00
DAV:  47    -0.674761743264E+03    0.67438E-04   -0.26470E-03 21873   0.186E-01    0.257E+00
DAV:  48    -0.674765610239E+03   -0.38670E-02   -0.19151E-04 15429   0.112E-01    0.256E+00
DAV:  49    -0.674765328525E+03    0.28171E-03   -0.23103E-04 16167   0.517E-02    0.256E+00
DAV:  50    -0.674765554874E+03   -0.22635E-03   -0.12129E-04 14736   0.153E-01    0.257E+00
DAV:  51    -0.674764775157E+03    0.77972E-03   -0.45073E-04 21729   0.125E-01    0.258E+00
DAV:  52    -0.674787554818E+03   -0.22780E-01   -0.22186E-03 29415   0.484E-01    0.259E+00
DAV:  53    -0.674768129777E+03    0.19425E-01   -0.37772E-03 31764   0.593E-01    0.259E+00
DAV:  54    -0.674696487071E+03    0.71643E-01   -0.16183E-02 34056   0.130E+00    0.255E+00
DAV:  55    -0.674680625222E+03    0.15862E-01   -0.11147E-02 33906   0.544E-01    0.262E+00
DAV:  56    -0.674679982289E+03    0.64293E-03   -0.26142E-03 20505   0.161E-01    0.263E+00
DAV:  57    -0.674687739486E+03   -0.77572E-02   -0.22227E-04 14988   0.182E-01    0.264E+00
DAV:  58    -0.674704043750E+03   -0.16304E-01   -0.15859E-03 22980   0.366E-01    0.262E+00
DAV:  59    -0.674745455799E+03   -0.41412E-01   -0.12792E-02 33501   0.117E+00    0.254E+00
DAV:  60    -0.674757962331E+03   -0.12507E-01   -0.10186E-02 33591   0.523E-01    0.246E+00
DAV:  61    -0.674773806798E+03   -0.15844E-01   -0.36846E-03 28005   0.685E-01    0.233E+00
DAV:  62    -0.674863234686E+03   -0.89428E-01   -0.62144E-02 34539   0.273E+00    0.210E+00
DAV:  63    -0.674876578395E+03   -0.13344E-01   -0.34363E-02 28449   0.610E-01    0.205E+00
DAV:  64    -0.674872120512E+03    0.44579E-02   -0.22475E-03 23682   0.357E-01    0.196E+00
DAV:  65    -0.674861815236E+03    0.10305E-01   -0.33705E-03 31566   0.516E-01    0.178E+00
DAV:  66    -0.674872981502E+03   -0.11166E-01   -0.19503E-03 29865   0.358E-01    0.174E+00
DAV:  67    -0.674894449349E+03   -0.21468E-01   -0.26174E-03 27570   0.608E-01    0.167E+00
DAV:  68    -0.674885223111E+03    0.92262E-02   -0.20963E-03 28083   0.467E-01    0.167E+00
DAV:  69    -0.674824404958E+03    0.60818E-01   -0.13079E-02 35127   0.123E+00    0.155E+00
DAV:  70    -0.674826781651E+03   -0.23767E-02   -0.51572E-03 31287   0.385E-01    0.147E+00
DAV:  71    -0.674852793459E+03   -0.26012E-01   -0.18967E-03 30585   0.522E-01    0.143E+00
DAV:  72    -0.674920620940E+03   -0.67827E-01   -0.10545E-01 32979   0.403E+00    0.114E+00
DAV:  73    -0.674927353261E+03   -0.67323E-02   -0.43579E-02 25608   0.672E-01    0.118E+00
DAV:  74    -0.674928174395E+03   -0.82113E-03   -0.27929E-03 31575   0.171E-01    0.117E+00
DAV:  75    -0.674927405210E+03    0.76919E-03   -0.13068E-04 16095   0.735E-02    0.118E+00
DAV:  76    -0.674929344288E+03   -0.19391E-02   -0.24738E-04 17184   0.168E-01    0.118E+00
DAV:  77    -0.674978176361E+03   -0.48832E-01   -0.14439E-02 32565   0.138E+00    0.981E-01
DAV:  78    -0.674979742610E+03   -0.15662E-02   -0.68107E-03 25752   0.257E-01    0.104E+00
DAV:  79    -0.674980348661E+03   -0.60605E-03   -0.53191E-04 19848   0.102E-01    0.103E+00
DAV:  80    -0.674982326144E+03   -0.19775E-02   -0.12051E-04 16311   0.124E-01    0.983E-01
DAV:  81    -0.674995943895E+03   -0.13618E-01   -0.46503E-03 30621   0.718E-01    0.821E-01
DAV:  82    -0.675001452658E+03   -0.55088E-02   -0.32629E-03 33825   0.383E-01    0.716E-01
DAV:  83    -0.675003376267E+03   -0.19236E-02   -0.21573E-03 25221   0.273E-01    0.586E-01
DAV:  84    -0.675004722957E+03   -0.13467E-02   -0.47177E-04 22836   0.250E-01    0.505E-01
DAV:  85    -0.675004733181E+03   -0.10223E-04   -0.83105E-04 25419   0.179E-01    0.460E-01
DAV:  86    -0.675005109775E+03   -0.37659E-03   -0.45952E-04 15402   0.872E-02    0.455E-01
DAV:  87    -0.675003708760E+03    0.14010E-02   -0.71401E-05 13044   0.159E-01    0.462E-01
DAV:  88    -0.675003173255E+03    0.53551E-03   -0.14438E-04 13989   0.547E-02    0.465E-01
DAV:  89    -0.675003248550E+03   -0.75296E-04   -0.64139E-05 11808   0.450E-02    0.467E-01
DAV:  90    -0.675006397998E+03   -0.31494E-02   -0.19048E-04 15537   0.186E-01    0.438E-01
DAV:  91    -0.675010537271E+03   -0.41393E-02   -0.10378E-03 23733   0.286E-01    0.387E-01
DAV:  92    -0.675013010349E+03   -0.24731E-02   -0.10910E-02 33330   0.102E+00    0.286E-01
DAV:  93    -0.675013216887E+03   -0.20654E-03   -0.58134E-03 23013   0.225E-01    0.298E-01
DAV:  94    -0.675014227139E+03   -0.10103E-02   -0.22255E-04 16581   0.101E-01    0.290E-01
DAV:  95    -0.675016300776E+03   -0.20736E-02   -0.30391E-04 21324   0.195E-01    0.305E-01
DAV:  96    -0.675016572956E+03   -0.27218E-03   -0.55280E-04 17040   0.765E-02    0.313E-01
DAV:  97    -0.675016046569E+03    0.52639E-03   -0.60985E-05 12648   0.972E-02    0.325E-01
DAV:  98    -0.675016481547E+03   -0.43498E-03   -0.37015E-05 11082   0.608E-02    0.315E-01
DAV:  99    -0.675016048111E+03    0.43344E-03   -0.21557E-05 10686   0.417E-02    0.327E-01
DAV: 100    -0.675017318230E+03   -0.12701E-02   -0.17381E-05 10473   0.771E-02    0.314E-01
DAV: 101    -0.675017807043E+03   -0.48881E-03   -0.21539E-05 10461   0.591E-02    0.309E-01
DAV: 102    -0.675018000889E+03   -0.19385E-03   -0.21917E-03 23760   0.573E-01    0.286E-01
DAV: 103    -0.675018549470E+03   -0.54858E-03   -0.13127E-03 18939   0.114E-01    0.278E-01
DAV: 104    -0.675018339099E+03    0.21037E-03   -0.98513E-05 12093   0.623E-02    0.291E-01
DAV: 105    -0.675020196466E+03   -0.18574E-02   -0.86409E-05 12342   0.178E-01    0.260E-01
DAV: 106    -0.675025202329E+03   -0.50059E-02   -0.12212E-03 22851   0.395E-01    0.218E-01
DAV: 107    -0.675026020314E+03   -0.81798E-03   -0.12867E-03 27354   0.269E-01    0.196E-01
DAV: 108    -0.675026121705E+03   -0.10139E-03   -0.49540E-04 16194   0.821E-02    0.198E-01
DAV: 109    -0.675026407935E+03   -0.28623E-03   -0.33338E-05 10854   0.409E-02    0.194E-01
DAV: 110    -0.675027141171E+03   -0.73324E-03   -0.62545E-05 11307   0.117E-01    0.187E-01
DAV: 111    -0.675027162305E+03   -0.21134E-04   -0.61946E-05 10857   0.911E-02    0.191E-01
DAV: 112    -0.675030208014E+03   -0.30457E-02   -0.36693E-04 17715   0.214E-01    0.172E-01
DAV: 113    -0.675030487682E+03   -0.27967E-03   -0.33702E-04 15012   0.600E-02    0.172E-01
DAV: 114    -0.675030477298E+03    0.10384E-04   -0.37206E-05 10848   0.304E-02
   1 F= -.67503048E+03 E0= -.67503048E+03  d E =-.108429E-35  mag=     9.0012
```

Transport needs the bands' slopes within a few kT of each edge, which a uniform mesh smooths over where a valley is narrow. So the levels were found on an 8×4×4 mesh. No band bends sharply enough near an edge to need a finer spacing there. The mesh has 68 distinct k-points. 8 valence and 20 conduction levels come within 1.2 eV of the edges, and BoltzTraP2 fitted each by a Fourier series that reaches 77 Å in real space. The density, the levels and the fit took 5577 s on 60 CPUs (AMD EPYC).

These are the levels in eV that VASP returned at those k-points, beginning with the nearest to either edge. V1 is the highest valence level and C1 the lowest conduction level.

| k | V3 | V2 | V1 | C1 | C2 | C3 |
| --- | --- | --- | --- | --- | --- | --- |
| (0.5, 0.5, 0) | 1.6182 | 1.8066 | 1.8169 | 4.6785 | 4.7987 | 4.9692 |
| (0, 0, 0) | 1.6345 | 1.8931 | 1.8975 | 4.6922 | 4.7725 | 4.9779 |
| (0.5, 0, 0) | 1.6142 | 1.8057 | 1.8146 | 4.6786 | 4.7987 | 4.9692 |
| (0.5, 0, 0.25) | 1.6170 | 1.8058 | 1.8143 | 4.6786 | 4.7987 | 4.9692 |
| (0.5, 0, 0.5) | 1.6255 | 1.8061 | 1.8144 | 4.6786 | 4.7986 | 4.9692 |
| (0.5, 0.25, 0) | 1.6096 | 1.8061 | 1.8156 | 4.6786 | 4.7987 | 4.9692 |
| (0.5, 0.25, 0.25) | 1.6225 | 1.8055 | 1.8131 | 4.6786 | 4.7988 | 4.9692 |
| (0.5, 0.25, 0.5) | 1.6265 | 1.8065 | 1.8154 | 4.6786 | 4.7986 | 4.9692 |
| (0.5, 0.25, −0.25) | 1.6124 | 1.8068 | 1.8175 | 4.6786 | 4.7986 | 4.9692 |
| (0.5, 0.5, 0.25) | 1.6238 | 1.8067 | 1.8166 | 4.6786 | 4.7987 | 4.9692 |
| (0.5, 0.5, 0.5) | 1.6314 | 1.8070 | 1.8166 | 4.6786 | 4.7986 | 4.9692 |
| (0.375, −0.25, −0.25) | 1.7302 | 1.8063 | 1.8193 | 4.6800 | 4.7955 | 4.9701 |
| (0.375, 0.5, −0.25) | 1.7292 | 1.7979 | 1.8092 | 4.6802 | 4.7952 | 4.9702 |
| (0.375, −0.25, 0.5) | 1.7289 | 1.8003 | 1.8108 | 4.6802 | 4.7952 | 4.9703 |
| (0.375, 0.5, 0.5) | 1.7273 | 1.7921 | 1.8009 | 4.6803 | 4.7948 | 4.9703 |
| (0.375, 0, −0.25) | 1.7200 | 1.7905 | 1.7977 | 4.6804 | 4.7947 | 4.9702 |
| (0.375, −0.25, 0) | 1.7186 | 1.7900 | 1.7974 | 4.6804 | 4.7947 | 4.9705 |
| (0.375, 0, 0.5) | 1.7184 | 1.7844 | 1.7891 | 4.6806 | 4.7944 | 4.9703 |
| (0.375, 0.25, −0.25) | 1.7187 | 1.7803 | 1.7859 | 4.6806 | 4.7943 | 4.9702 |
| (0.375, 0.5, 0) | 1.7174 | 1.7812 | 1.7866 | 4.6806 | 4.7944 | 4.9705 |
| (0.375, −0.25, 0.25) | 1.7176 | 1.7827 | 1.7874 | 4.6806 | 4.7943 | 4.9707 |
| (0.375, 0.25, 0.5) | 1.7166 | 1.7745 | 1.7775 | 4.6808 | 4.7940 | 4.9703 |
| (0.375, 0.5, 0.25) | 1.7151 | 1.7743 | 1.7770 | 4.6808 | 4.7941 | 4.9707 |
| (0.375, 0, 0) | 1.7050 | 1.7743 | 1.7752 | 4.6809 | 4.7940 | 4.9706 |
| (0.375, 0.25, 0) | 1.7029 | 1.7625 | 1.7638 | 4.6810 | 4.7937 | 4.9706 |
| (0.375, 0, 0.25) | 1.7040 | 1.7647 | 1.7670 | 4.6811 | 4.7937 | 4.9707 |
| (0.375, 0.25, 0.25) | 1.7023 | 1.7524 | 1.7567 | 4.6812 | 4.7934 | 4.9707 |
| (0.25, 0.5, 0.5) | 1.7355 | 1.7886 | 1.7927 | 4.6854 | 4.7857 | 4.9731 |
| (0.25, 0.5, −0.25) | 1.7404 | 1.7849 | 1.7867 | 4.6854 | 4.7857 | 4.9731 |
| (0.25, −0.25, 0.5) | 1.7278 | 1.7956 | 1.8003 | 4.6854 | 4.7857 | 4.9731 |
| (0.25, −0.25, −0.25) | 1.7298 | 1.7935 | 1.7969 | 4.6854 | 4.7858 | 4.9731 |
| (0.25, 0, 0.5) | 1.7106 | 1.8029 | 1.8044 | 4.6857 | 4.7847 | 4.9730 |
| (0.25, 0, −0.25) | 1.7111 | 1.8012 | 1.8014 | 4.6857 | 4.7847 | 4.9730 |
| (0.25, 0.25, 0.5) | 1.7170 | 1.7976 | 1.7986 | 4.6857 | 4.7847 | 4.9730 |
| (0.25, 0.25, −0.25) | 1.7178 | 1.7950 | 1.7956 | 4.6857 | 4.7848 | 4.9730 |
| (0.25, 0.5, 0) | 1.7214 | 1.7939 | 1.7948 | 4.6857 | 4.7848 | 4.9737 |
| (0.25, 0.5, 0.25) | 1.7173 | 1.7984 | 1.7991 | 4.6857 | 4.7848 | 4.9737 |
| (0.25, −0.25, 0) | 1.7152 | 1.8003 | 1.8004 | 4.6857 | 4.7848 | 4.9737 |
| (0.25, −0.25, 0.25) | 1.7136 | 1.8025 | 1.8035 | 4.6857 | 4.7848 | 4.9737 |
| (0.25, 0, 0) | 1.6901 | 1.8036 | 1.8072 | 4.6860 | 4.7839 | 4.9736 |
| (0.25, 0, 0.25) | 1.6898 | 1.8066 | 1.8089 | 4.6860 | 4.7838 | 4.9736 |
| (0.25, 0.25, 0) | 1.6952 | 1.7990 | 1.8032 | 4.6860 | 4.7839 | 4.9736 |
| (0.25, 0.25, 0.25) | 1.6932 | 1.8029 | 1.8055 | 4.6860 | 4.7838 | 4.9736 |
| (0.125, 0, 0) | 1.6444 | 1.8672 | 1.8720 | 4.6905 | 4.7755 | 4.9766 |
| (0.125, 0, 0.25) | 1.6468 | 1.8600 | 1.8645 | 4.6907 | 4.7756 | 4.9764 |
| (0.125, 0.25, 0) | 1.6543 | 1.8565 | 1.8622 | 4.6907 | 4.7756 | 4.9768 |
| (0.125, 0, −0.25) | 1.6626 | 1.8436 | 1.8501 | 4.6908 | 4.7758 | 4.9760 |
| (0.125, 0.25, 0.25) | 1.6436 | 1.8493 | 1.8547 | 4.6908 | 4.7758 | 4.9765 |
| (0.125, −0.25, 0) | 1.6690 | 1.8448 | 1.8508 | 4.6909 | 4.7759 | 4.9769 |
| (0.125, 0, 0.5) | 1.6764 | 1.8319 | 1.8389 | 4.6910 | 4.7760 | 4.9757 |
| (0.125, 0.25, −0.25) | 1.6532 | 1.8320 | 1.8395 | 4.6910 | 4.7760 | 4.9761 |
| (0.125, 0.5, 0) | 1.6851 | 1.8288 | 1.8367 | 4.6910 | 4.7761 | 4.9770 |
| (0.125, −0.25, 0.25) | 1.6536 | 1.8376 | 1.8433 | 4.6910 | 4.7760 | 4.9767 |
| (0.125, 0.25, 0.5) | 1.6660 | 1.8197 | 1.8278 | 4.6911 | 4.7761 | 4.9758 |
| (0.125, 0.5, 0.25) | 1.6680 | 1.8222 | 1.8295 | 4.6911 | 4.7762 | 4.9768 |
| (0.125, −0.25, −0.25) | 1.6466 | 1.8201 | 1.8279 | 4.6912 | 4.7763 | 4.9763 |
| (0.125, 0.5, −0.25) | 1.6597 | 1.8023 | 1.8124 | 4.6913 | 4.7765 | 4.9764 |
| (0.125, −0.25, 0.5) | 1.6513 | 1.8082 | 1.8166 | 4.6913 | 4.7764 | 4.9760 |
| (0.125, 0.5, 0.5) | 1.6585 | 1.7895 | 1.8005 | 4.6914 | 4.7766 | 4.9761 |
| (0, 0, 0.25) | 1.6450 | 1.8694 | 1.8764 | 4.6927 | 4.7725 | 4.9774 |
| (0, 0.25, 0) | 1.6521 | 1.8695 | 1.8764 | 4.6927 | 4.7726 | 4.9782 |
| (0, 0, 0.5) | 1.6705 | 1.8394 | 1.8501 | 4.6932 | 4.7725 | 4.9769 |
| (0, 0.25, 0.25) | 1.6086 | 1.8449 | 1.8545 | 4.6932 | 4.7726 | 4.9777 |
| (0, 0.25, −0.25) | 1.6106 | 1.8449 | 1.8545 | 4.6932 | 4.7726 | 4.9777 |
| (0, 0.5, 0) | 1.6778 | 1.8394 | 1.8498 | 4.6933 | 4.7727 | 4.9784 |
| (0, 0.25, 0.5) | 1.6256 | 1.8144 | 1.8278 | 4.6937 | 4.7727 | 4.9772 |
| (0, 0.5, 0.25) | 1.6335 | 1.8143 | 1.8275 | 4.6937 | 4.7727 | 4.9780 |
| (0, 0.5, 0.5) | 1.5823 | 1.7836 | 1.8006 | 4.6941 | 4.7728 | 4.9775 |

BoltzTraP2 returned 1.8975 eV for the valence band's top and 4.6785 eV for the conduction band's bottom. Their difference is a gap of 2.781 eV, against 1.078 eV in the run that relaxed the cell, which had rVV10 and other settings, and no Hubbard term. The gap is left as it is, with no hybrid's correction.

A series can swing between its points, so 40 further k-points beside the edges were calculated and kept out of the fit:

| k | V1 calculated | V1 fitted | C1 calculated | C1 fitted |
| --- | --- | --- | --- | --- |
| (−0.004, 0.011, 0.018) | 1.8973 | 1.8973 | 4.6922 | 4.6922 |
| (0.02, −0.028, 0.013) | 1.8964 | 1.8964 | 4.6921 | 4.6922 |
| (0.012, 0.071, −0.048) | 1.8946 | 1.8946 | 4.6922 | 4.6923 |
| (0.051, −0.057, −0.088) | 1.8866 | 1.8864 | 4.6921 | 4.6921 |
| (−0.004, 0.011, 0.268) | 1.8734 | 1.8734 | 4.6928 | 4.6928 |
| (0.02, −0.028, 0.263) | 1.8750 | 1.8749 | 4.6927 | 4.6927 |
| (0.012, 0.071, 0.202) | 1.8820 | 1.8821 | 4.6926 | 4.6926 |
| (0.051, −0.057, 0.162) | 1.8849 | 1.8849 | 4.6921 | 4.6921 |
| (−0.004, 0.261, 0.018) | 1.8744 | 1.8744 | 4.6928 | 4.6927 |
| (0.02, 0.222, 0.013) | 1.8811 | 1.8812 | 4.6926 | 4.6925 |
| (0.012, 0.321, −0.048) | 1.8653 | 1.8651 | 4.6930 | 4.6929 |
| (0.051, 0.193, −0.088) | 1.8785 | 1.8787 | 4.6922 | 4.6923 |
| (0.121, 0.011, 0.018) | 1.8742 | 1.8744 | 4.6906 | 4.6906 |
| (0.145, −0.028, 0.013) | 1.8633 | 1.8633 | 4.6900 | 4.6900 |
| (0.137, 0.071, −0.048) | 1.8654 | 1.8656 | 4.6902 | 4.6902 |
| (0.176, −0.057, −0.088) | 1.8429 | 1.8412 | 4.6890 | 4.6890 |
| (0.121, 0.011, 0.268) | 1.8641 | 1.8639 | 4.6908 | 4.6908 |
| (0.145, −0.028, 0.263) | 1.8567 | 1.8562 | 4.6901 | 4.6901 |
| (0.137, 0.071, 0.202) | 1.8650 | 1.8659 | 4.6902 | 4.6903 |
| (0.176, −0.057, 0.162) | 1.8482 | 1.8483 | 4.6890 | 4.6890 |
| (0.496, 0.011, 0.018) | 1.8144 | 1.8144 | 4.6786 | 4.6786 |
| (−0.48, −0.028, 0.013) | 1.8131 | 1.8125 | 4.6786 | 4.6787 |
| (−0.488, 0.071, −0.048) | 1.8147 | 1.8145 | 4.6786 | 4.6786 |
| (−0.449, −0.057, −0.088) | 1.7994 | 1.7947 | 4.6791 | 4.6792 |
| (0.496, 0.011, 0.268) | 1.8135 | 1.8132 | 4.6786 | 4.6786 |
| (−0.48, −0.028, 0.263) | 1.8166 | 1.8168 | 4.6786 | 4.6786 |
| (−0.488, 0.071, 0.202) | 1.8160 | 1.8168 | 4.6785 | 4.6786 |
| (−0.449, −0.057, 0.162) | 1.8123 | 1.8105 | 4.6789 | 4.6789 |
| (0.496, 0.011, −0.482) | 1.8144 | 1.8144 | 4.6786 | 4.6786 |
| (−0.48, −0.028, −0.487) | 1.8128 | 1.8121 | 4.6787 | 4.6787 |
| (−0.488, 0.071, 0.452) | 1.8153 | 1.8155 | 4.6786 | 4.6786 |
| (−0.449, −0.057, 0.412) | 1.8114 | 1.8093 | 4.6789 | 4.6789 |
| (0.496, 0.261, 0.018) | 1.8148 | 1.8144 | 4.6786 | 4.6786 |
| (−0.48, 0.222, 0.013) | 1.8177 | 1.8186 | 4.6785 | 4.6786 |
| (−0.488, 0.321, −0.048) | 1.8176 | 1.8176 | 4.6786 | 4.6786 |
| (−0.449, 0.193, −0.088) | 1.8127 | 1.8111 | 4.6789 | 4.6789 |
| (0.496, 0.261, 0.268) | 1.8119 | 1.8114 | 4.6786 | 4.6786 |
| (−0.48, 0.222, 0.263) | 1.8187 | 1.8205 | 4.6785 | 4.6785 |
| (−0.488, 0.321, 0.202) | 1.8175 | 1.8185 | 4.6785 | 4.6785 |
| (−0.449, 0.193, 0.162) | 1.8222 | 1.8241 | 4.6786 | 4.6787 |

Over all the bands, weighted by how near each level is to its edge, the root mean square miss is 2.1 meV. The series doesn't overshoot the calculated edges.

### Valleys and band edges

A valley is a minimum of a band's distance from the gap. Minima with a barrier of under 15 meV between them count as one valley, which is placed at a point of symmetry if it holds one, and its depth is that of its lowest point. These lie within 0.3 eV of their edge. Copies are those that symmetry makes, less any that are joined in that way, and more copies or bands hold more carriers at the same energy. Each band here holds one electron to a cell, since the two spins are counted apart.

| Carriers | k | Depth (eV) | Copies | Bands |
| --- | --- | --- | --- | --- |
| holes | (0, 0, 0) | 0.000 | 1 | 2 |
| holes | (0.5, 0.5, 0) | 0.069 | 1 | 1 |
| holes | (0.5, 0.5, 0.5) | 0.082 | 1 | 1 |
| holes | (0.306, −0.389, −0.333) | 0.134 | 2 | 2 |
| holes | (0.292, 0.139, 0.111) | 0.251 | 2 | 2 |
| electrons | (0.5, 0.5, 0) | 0.000 | 1 | 1 |
| electrons | (0, 0, 0) | 0.094 | 1 | 1 |
| electrons | (0.5, 0, 0.5) | 0.291 | 1 | 1 |

The highest valence band is 0.14 eV wide among the calculated points, and the lowest conduction band 0.02 eV.

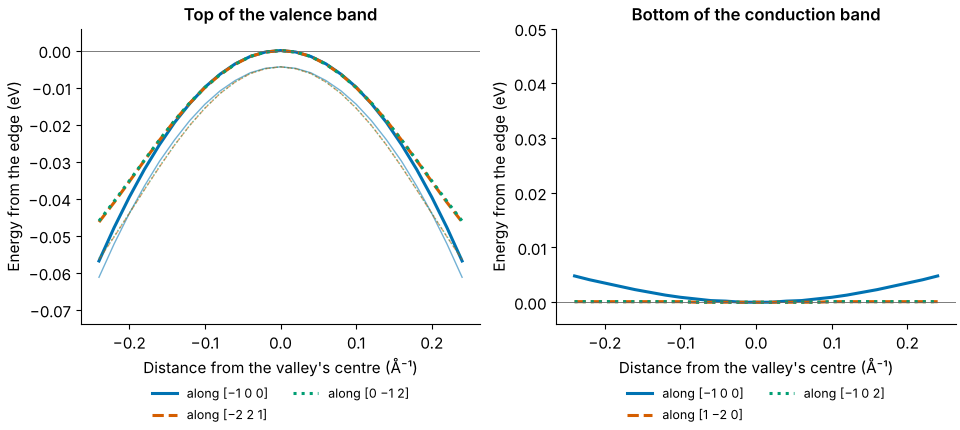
The interpolated bands of Np5Ge4F28 (S59) near each edge, in r²SCAN+U, along the three principal axes of that side's conductivity. Thick lines are the band at the edge, and thin ones any of the next three that come into view. The two panels have their own scales.

The band at the holes' edge, in eV from that edge, through k = (0, 0, 0):

| Distance (Å⁻¹) | Along [−1 0 0] | Along [−2 2 1] | Along [0 −1 2] |
| --- | --- | --- | --- |
| −0.24 | −0.0568 | −0.0463 | −0.0460 |
| −0.22 | −0.0478 | −0.0410 | −0.0407 |
| −0.20 | −0.0396 | −0.0354 | −0.0352 |
| −0.18 | −0.0321 | −0.0297 | −0.0296 |
| −0.16 | −0.0254 | −0.0242 | −0.0241 |
| −0.14 | −0.0194 | −0.0189 | −0.0189 |
| −0.12 | −0.0143 | −0.0142 | −0.0141 |
| −0.10 | −0.0099 | −0.0100 | −0.0100 |
| −0.08 | −0.0064 | −0.0065 | −0.0065 |
| −0.06 | −0.0036 | −0.0037 | −0.0037 |
| −0.04 | −0.0016 | −0.0016 | −0.0016 |
| −0.02 | −0.0004 | −0.0004 | −0.0004 |
| 0.00 | 0.0000 | 0.0000 | 0.0000 |
| 0.02 | −0.0004 | −0.0004 | −0.0004 |
| 0.04 | −0.0016 | −0.0016 | −0.0016 |
| 0.06 | −0.0036 | −0.0037 | −0.0037 |
| 0.08 | −0.0064 | −0.0065 | −0.0065 |
| 0.10 | −0.0099 | −0.0100 | −0.0100 |
| 0.12 | −0.0143 | −0.0142 | −0.0141 |
| 0.14 | −0.0194 | −0.0189 | −0.0189 |
| 0.16 | −0.0254 | −0.0242 | −0.0241 |
| 0.18 | −0.0321 | −0.0297 | −0.0296 |
| 0.20 | −0.0396 | −0.0354 | −0.0352 |
| 0.22 | −0.0478 | −0.0410 | −0.0407 |
| 0.24 | −0.0568 | −0.0463 | −0.0460 |

Its rise is its mean move away from the gap at ±0.04 Å⁻¹, and a parabola has m/mₑ = 3.81 eV Å² × k² over that rise. These masses are the fitted series' at this one point, and the next section's average over all the warm carriers. A rise that is smaller than the fit's miss of 2.1 meV gives only a rough one.

| Along | Rise (meV) | Mass (mₑ) |
| --- | --- | --- |
| [−1 0 0] | 1.60 | 3.8 |
| [−2 2 1] | 1.60 | 3.8 |
| [0 −1 2] | 1.60 | 3.8 |

The band at the electrons' edge, in eV from that edge, through k = (0.5, 0.5, 0):

| Distance (Å⁻¹) | Along [−1 0 0] | Along [1 −2 0] | Along [−1 0 2] |
| --- | --- | --- | --- |
| −0.24 | 0.0048 | 0.0001 | 0.0001 |
| −0.22 | 0.0041 | 0.0001 | 0.0001 |
| −0.20 | 0.0035 | 0.0001 | 0.0001 |
| −0.18 | 0.0029 | 0.0001 | 0.0001 |
| −0.16 | 0.0023 | 0.0001 | 0.0001 |
| −0.14 | 0.0018 | 0.0001 | 0.0001 |
| −0.12 | 0.0013 | 0.0001 | 0.0001 |
| −0.10 | 0.0009 | 0.0001 | 0.0001 |
| −0.08 | 0.0006 | 0.0000 | 0.0000 |
| −0.06 | 0.0003 | 0.0000 | 0.0000 |
| −0.04 | 0.0002 | 0.0000 | 0.0000 |
| −0.02 | 0.0000 | 0.0000 | 0.0000 |
| 0.00 | 0.0000 | 0.0000 | 0.0000 |
| 0.02 | 0.0000 | 0.0000 | 0.0000 |
| 0.04 | 0.0002 | 0.0000 | 0.0000 |
| 0.06 | 0.0003 | 0.0000 | 0.0000 |
| 0.08 | 0.0006 | 0.0000 | 0.0000 |
| 0.10 | 0.0009 | 0.0001 | 0.0001 |
| 0.12 | 0.0013 | 0.0001 | 0.0001 |
| 0.14 | 0.0018 | 0.0001 | 0.0001 |
| 0.16 | 0.0023 | 0.0001 | 0.0001 |
| 0.18 | 0.0029 | 0.0001 | 0.0001 |
| 0.20 | 0.0035 | 0.0001 | 0.0001 |
| 0.22 | 0.0041 | 0.0001 | 0.0001 |
| 0.24 | 0.0048 | 0.0001 | 0.0001 |

Its rises and masses are found in the same way.

| Along | Rise (meV) | Mass (mₑ) |
| --- | --- | --- |
| [−1 0 0] | 0.20 | flat |
| [1 −2 0] | 0.00 | flat |
| [−1 0 2] | 0.00 | flat |

### Effective masses

The mass that counts for conduction averages over every valley and band that the carriers occupy. With one time τ between collisions, σ = ne²τ/m, so the calculated σ/τ and n give the tensor 1/m without any knowledge of τ.

For holes at 300 K, BoltzTraP2 returned these densities and conductivities, with σ/τ in 10¹⁶ S/(m s):

| Fermi level into the band (eV) | Holes per cm³ | xx | xy | xz | yy | yz | zz |
| --- | --- | --- | --- | --- | --- | --- | --- |
| −0.260 | 1.12×10¹⁶ | 0.0054 | 0.0002 | −0.0001 | 0.0032 | 0.0000 | 0.0031 |
| −0.240 | 2.43×10¹⁶ | 0.0116 | 0.0005 | −0.0003 | 0.0069 | 0.0000 | 0.0068 |
| −0.220 | 5.27×10¹⁶ | 0.0252 | 0.0012 | −0.0006 | 0.0151 | 0.0000 | 0.0148 |
| −0.200 | 1.14×10¹⁷ | 0.0545 | 0.0025 | −0.0013 | 0.0326 | 0.0000 | 0.0321 |
| −0.180 | 2.47×10¹⁷ | 0.1182 | 0.0055 | −0.0027 | 0.0707 | 0.0000 | 0.0695 |
| −0.160 | 5.36×10¹⁷ | 0.2561 | 0.0118 | −0.0059 | 0.1532 | 0.0000 | 0.1506 |
| −0.140 | 1.16×10¹⁸ | 0.5548 | 0.0256 | −0.0128 | 0.3316 | 0.0001 | 0.3260 |
| −0.120 | 2.51×10¹⁸ | 1.2006 | 0.0554 | −0.0277 | 0.7171 | 0.0002 | 0.7048 |
| −0.100 | 5.44×10¹⁸ | 2.5932 | 0.1198 | −0.0598 | 1.5462 | 0.0004 | 1.5196 |
| −0.080 | 1.17×10¹⁹ | 5.5779 | 0.2581 | −0.1285 | 3.3137 | 0.0009 | 3.2564 |
| −0.060 | 2.51×10¹⁹ | 11.8955 | 0.5523 | −0.2733 | 7.0124 | 0.0020 | 6.8892 |
| −0.040 | 5.29×10¹⁹ | 24.9341 | 1.1650 | −0.5695 | 14.4642 | 0.0039 | 14.2015 |

Between those rows, the 1.0×10¹⁷ holes per cm³ of a net doping of 10¹⁷ have this σ/τ, in the same unit:

```
    0.047771     0.002204    -0.001103
    0.002204     0.028572     0.000008
   -0.001103     0.000008     0.028085
```

Dividing by ne²/mₑ = 0.2818, also in that unit, gives 1/m in 1/mₑ:

```
    0.16953     0.00782    -0.00392
    0.00782     0.10139     0.00003
   -0.00392     0.00003     0.09967
```

Its principal masses are 5.9 along [1 0 0], 9.9 along [−2 2 1] and 10 along [0 −1 2]. The conductivity mass of grains side by side is their harmonic mean, 8.10 mₑ. The Fermi level lies 0.203 eV from the edge, inside the gap, where one parabolic band of free electrons would hold 9.60×10¹⁵ per cm³. The density-of-states mass is therefore (1.00×10¹⁷/9.60×10¹⁵)^(2/3) = 4.77 mₑ.

With four different tenths of the k-points left out of the fit, though never the two at the edges, the conductivity mass is 8.088, 8.056, 8.097 and 8.213. Its largest change, 0.12 mₑ, is taken as the error from the sampling.

For electrons at 300 K, BoltzTraP2 returned these densities and conductivities, with σ/τ in 10¹⁶ S/(m s):

| Fermi level into the band (eV) | Electrons per cm³ | xx | xy | xz | yy | yz | zz |
| --- | --- | --- | --- | --- | --- | --- | --- |
| −0.301 | 1.24×10¹⁶ | 0.0001 | 0.0000 | 0.0000 | 0.0000 | 0.0000 | 0.0000 |
| −0.281 | 2.68×10¹⁶ | 0.0003 | 0.0000 | 0.0000 | 0.0000 | 0.0000 | 0.0000 |
| −0.261 | 5.81×10¹⁶ | 0.0006 | 0.0000 | 0.0000 | 0.0000 | 0.0000 | 0.0000 |
| −0.241 | 1.26×10¹⁷ | 0.0013 | 0.0000 | 0.0000 | 0.0000 | 0.0000 | 0.0000 |
| −0.221 | 2.73×10¹⁷ | 0.0029 | 0.0000 | 0.0000 | 0.0000 | 0.0000 | 0.0000 |
| −0.201 | 5.92×10¹⁷ | 0.0063 | 0.0000 | 0.0000 | 0.0000 | 0.0000 | 0.0000 |
| −0.181 | 1.28×10¹⁸ | 0.0136 | 0.0000 | 0.0000 | 0.0001 | 0.0000 | 0.0001 |
| −0.161 | 2.78×10¹⁸ | 0.0294 | 0.0001 | 0.0001 | 0.0002 | 0.0000 | 0.0002 |
| −0.141 | 6.01×10¹⁸ | 0.0635 | 0.0001 | 0.0002 | 0.0004 | 0.0000 | 0.0004 |
| −0.121 | 1.30×10¹⁹ | 0.1367 | 0.0003 | 0.0003 | 0.0008 | 0.0000 | 0.0008 |
| −0.101 | 2.79×10¹⁹ | 0.2918 | 0.0006 | 0.0007 | 0.0017 | 0.0000 | 0.0017 |
| −0.081 | 5.94×10¹⁹ | 0.6118 | 0.0013 | 0.0016 | 0.0036 | 0.0000 | 0.0035 |

Between those rows, the 1.0×10¹⁷ electrons per cm³ of a net doping of 10¹⁷ have this σ/τ, in the same unit:

```
    0.001060     0.000002     0.000003
    0.000002     0.000006     0.000000
    0.000003     0.000000     0.000006
```

Dividing by ne²/mₑ = 0.2818, also in that unit, gives 1/m in 1/mₑ:

```
    0.00376     0.00001     0.00001
    0.00001     0.00002     0.00000
    0.00001     0.00000     0.00002
```

Its principal masses are over 30 along [1 0 0], over 30 along [−1 2 0] and over 30 along [−1 0 2]. The conductivity mass of grains side by side is their harmonic mean, 789 mₑ, which says only that the band is flat and its carriers are localised. The Fermi level lies 0.247 eV from the edge, inside the gap, where one parabolic band of free electrons would hold 1.78×10¹⁵ per cm³. The density-of-states mass is therefore (1.00×10¹⁷/1.78×10¹⁵)^(2/3) = 14.7 mₑ.

With four different tenths of the k-points left out of the fit, though never the two at the edges, the conductivity mass is 788.9, 787.5, 789.0 and 789.9. Its largest change, 1.2 mₑ, is taken as the error from the sampling. BoltzTraP2's four fits and sums, for both carriers, took 25 s on 4 CPUs (AMD EPYC).

Hotter carriers reach further from the edge, where a band is no longer a parabola and other valleys begin:

| Carriers | T (K) | Lightest | Middle | Heaviest | Conductivity mass | Density-of-states mass |
| --- | --- | --- | --- | --- | --- | --- |
| holes | 300 | 5.86 | 9.93 | 10.1 | 8.10 | 4.77 |
| holes | 600 | 7.88 | 23.0 | 23.7 | 14.1 | 5.36 |
| holes | 900 | 8.88 | over 30 | over 30 | 17.9 | 5.28 |
| electrons | 300 | over 30 | over 30 | over 30 | over 30 | 14.7 |
| electrons | 600 | over 30 | over 30 | over 30 | over 30 | 8.64 |
| electrons | 900 | over 30 | over 30 | over 30 | over 30 | 6.47 |

### The undoped crystal

A band holds carriers as N = 2(m kT/2πħ²)^(3/2) levels at its edge would, with m the density-of-states mass above. Heat then excites nᵢ = √(N_c N_v) exp(−E_g/2kT) of each kind. The gap is 2.781 eV, as these bands have it, and is kept at its value for atoms at rest.

| T (K) | N_c (per cm³) | N_v (per cm³) | E_g/2kT | nᵢ (per cm³) | Fermi level above the valence top (eV) |
| --- | --- | --- | --- | --- | --- |
| 300 | 1.41×10²¹ | 2.62×10²⁰ | 53.79 | 0.00265 | 1.369 |
| 600 | 1.80×10²¹ | 8.81×10²⁰ | 26.89 | 2.64×10⁹ | 1.372 |
| 900 | 2.14×10²¹ | 1.58×10²¹ | 17.93 | 3.01×10¹³ | 1.379 |

### Limits

A mass's error bar is its largest change when a tenth of the k-points is left out of the fit. That covers the sampling alone, and not the functional or the model. Spin–orbit coupling is left out of S59, though heavy elements make up much of a band edge in the run that relaxed the cell, so that side's mass is uncertain. Spin–orbit coupling is left out, though it's strong in the open f shell of Np. So the moments are of spin alone, and wherever f states carry the current these values may be off by far more than their error bars. Any open shell's filling is the one in which the run settled, and wasn't compared with others. No Boltzmann mobility is given. Moments that heat has disordered would scatter the carriers and change their bands, which this calculation leaves out. Whether the crystal can be doped is a question for its defects.

Further known sources of error: the choice of spin order or orbital filling.

## Thermoelectric transport in Np5Ge4F28 (S59)

The bands are VASP's, in r²SCAN, with a Hubbard U where the polymorph has one.

The values are those of state S59, which stands for the polymorph. The bands, and any rates of scattering, are those of the calculation of the carriers.

### From the bands alone

The Seebeck coefficient S is the mean entropy that a carrier takes with it, over its charge. It depends on how the time between collisions changes with energy, and not on its size, so with few carriers, all of one kind, the bands nearly settle it. Rigid bands are filled to each doping. Two simple models show how much it hangs on the scattering: one time for all carriers, and a rate in proportion to the density of states, as sound waves give. σ/τ is the conductivity for each second of that one time. A mean S is tr(σS)/tr σ, in which each direction counts by its conductivity, so off-diagonal terms can put it outside the three entries shown. The second model's rate can turn the sign of S, which is that model's doing and no prediction. Where heat excites about as many carriers as the doping gives, electrons and holes cancel in S, which then hangs on the gap and on the ratio of their times.

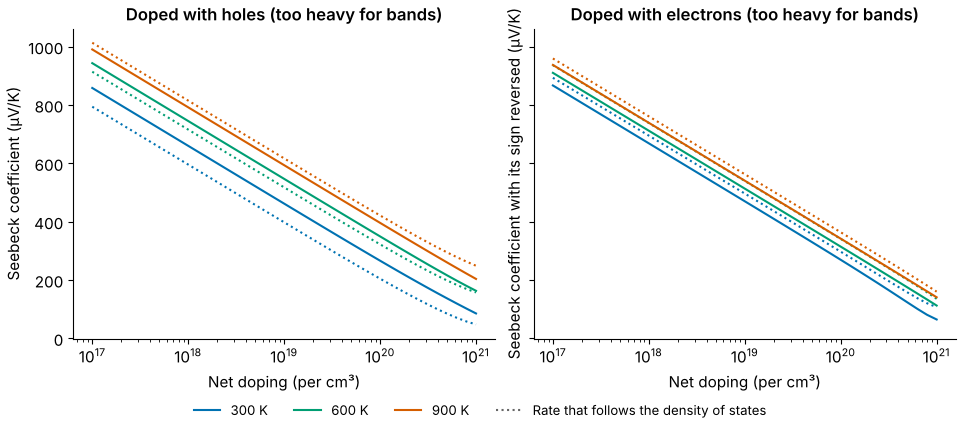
The Seebeck coefficient of Np5Ge4F28 (S59) from its bands alone, for grains side by side. Solid lines give every carrier the same time between collisions, and dotted ones a rate of scattering in proportion to the density of states. Where the carriers are too heavy for bands, the values are only formal.

With holes, which are too heavy for band transport, so that these are formal values, BoltzTraP2's sums give the following, with S in μV/K:

| T (K) | Net doping per cm³ | Fermi level into the band (eV) | S xx | S yy | S zz | Mean S | Mean S in the second model | σ/τ (S/(m s)) |
| --- | --- | --- | --- | --- | --- | --- | --- | --- |
| 300 | 10¹⁷ | −0.203 | +891 | +832 | +830 | +859 | +794 | 3.48×10¹⁴ |
| 300 | 3×10¹⁷ | −0.175 | +797 | +737 | +735 | +764 | +700 | 1.04×10¹⁵ |
| 300 | 10¹⁸ | −0.144 | +693 | +633 | +632 | +660 | +596 | 3.48×10¹⁵ |
| 300 | 3×10¹⁸ | −0.115 | +598 | +539 | +537 | +566 | +501 | 1.04×10¹⁶ |
| 300 | 10¹⁹ | −0.084 | +495 | +435 | +433 | +462 | +398 | 3.46×10¹⁶ |
| 300 | 3×10¹⁹ | −0.055 | +401 | +341 | +339 | +368 | +305 | 1.03×10¹⁷ |
| 300 | 10²⁰ | −0.022 | +299 | +238 | +236 | +266 | +205 | 3.28×10¹⁷ |
| 300 | 3×10²⁰ | +0.010 | +210 | +145 | +143 | +177 | +120 | 8.85×10¹⁷ |
| 300 | 10²¹ | +0.055 | +116 | +43 | +41 | +85 | +48 | 2.13×10¹⁸ |
| 600 | 10¹⁷ | −0.470 | +974 | +901 | +898 | +944 | +914 | 2.00×10¹⁴ |
| 600 | 3×10¹⁷ | −0.413 | +879 | +806 | +803 | +849 | +820 | 5.99×10¹⁴ |
| 600 | 10¹⁸ | −0.351 | +776 | +702 | +700 | +745 | +716 | 2.00×10¹⁵ |
| 600 | 3×10¹⁸ | −0.294 | +681 | +607 | +605 | +651 | +621 | 5.98×10¹⁵ |
| 600 | 10¹⁹ | −0.231 | +577 | +504 | +501 | +547 | +518 | 1.99×10¹⁶ |
| 600 | 3×10¹⁹ | −0.174 | +483 | +409 | +406 | +453 | +424 | 5.94×10¹⁶ |
| 600 | 10²⁰ | −0.111 | +380 | +306 | +303 | +350 | +322 | 1.95×10¹⁷ |
| 600 | 3×10²⁰ | −0.050 | +287 | +212 | +209 | +257 | +235 | 5.57×10¹⁷ |
| 600 | 10²¹ | +0.024 | +189 | +113 | +109 | +163 | +157 | 1.61×10¹⁸ |
| 900 | 10¹⁷ | −0.750 | +1012 | +948 | +945 | +991 | +1014 | 1.57×10¹⁴ |
| 900 | 3×10¹⁷ | −0.665 | +918 | +853 | +850 | +896 | +919 | 4.71×10¹⁴ |
| 900 | 10¹⁸ | −0.571 | +814 | +750 | +746 | +792 | +815 | 1.57×10¹⁵ |
| 900 | 3×10¹⁸ | −0.486 | +719 | +655 | +652 | +698 | +721 | 4.71×10¹⁵ |
| 900 | 10¹⁹ | −0.392 | +616 | +551 | +548 | +594 | +617 | 1.57×10¹⁶ |
| 900 | 3×10¹⁹ | −0.307 | +521 | +457 | +453 | +499 | +523 | 4.69×10¹⁶ |
| 900 | 10²⁰ | −0.212 | +417 | +354 | +350 | +396 | +421 | 1.55×10¹⁷ |
| 900 | 3×10²⁰ | −0.124 | +323 | +260 | +256 | +303 | +333 | 4.54×10¹⁷ |
| 900 | 10²¹ | −0.018 | +221 | +162 | +158 | +204 | +249 | 1.41×10¹⁸ |

With four different tenths of the k-points left out of the fit, the mean S at 300 K and 10¹⁹ holes per cm³ is +460.4, +460.6, +462.0 and +463.2.

With electrons, which are too heavy for band transport, so that these are formal values, BoltzTraP2's sums give the following, with S in μV/K:

| T (K) | Net doping per cm³ | Fermi level into the band (eV) | S xx | S yy | S zz | Mean S | Mean S in the second model | σ/τ (S/(m s)) |
| --- | --- | --- | --- | --- | --- | --- | --- | --- |
| 300 | 10¹⁷ | −0.247 | −867 | −869 | −865 | −867 | −894 | 3.57×10¹² |
| 300 | 3×10¹⁷ | −0.219 | −773 | −774 | −771 | −773 | −799 | 1.07×10¹³ |
| 300 | 10¹⁸ | −0.187 | −669 | −670 | −667 | −669 | −695 | 3.57×10¹³ |
| 300 | 3×10¹⁸ | −0.159 | −574 | −576 | −572 | −574 | −600 | 1.07×10¹⁴ |
| 300 | 10¹⁹ | −0.128 | −470 | −472 | −468 | −470 | −497 | 3.56×10¹⁴ |
| 300 | 3×10¹⁹ | −0.099 | −375 | −377 | −373 | −375 | −402 | 1.06×10¹⁵ |
| 300 | 10²⁰ | −0.067 | −269 | −271 | −267 | −269 | −297 | 3.40×10¹⁵ |
| 300 | 3×10²⁰ | −0.035 | −170 | −171 | −167 | −170 | −201 | 9.19×10¹⁵ |
| 300 | 10²¹ | +0.011 | −65 | −61 | −54 | −65 | −107 | 2.00×10¹⁶ |
| 600 | 10¹⁷ | −0.507 | −910 | −945 | −929 | −910 | −937 | 2.19×10¹² |
| 600 | 3×10¹⁷ | −0.450 | −815 | −850 | −835 | −816 | −842 | 6.58×10¹² |
| 600 | 10¹⁸ | −0.388 | −712 | −747 | −731 | −712 | −738 | 2.19×10¹³ |
| 600 | 3×10¹⁸ | −0.331 | −617 | −652 | −636 | −617 | −644 | 6.58×10¹³ |
| 600 | 10¹⁹ | −0.268 | −513 | −548 | −533 | −514 | −540 | 2.19×10¹⁴ |
| 600 | 3×10¹⁹ | −0.211 | −418 | −454 | −438 | −419 | −445 | 6.53×10¹⁴ |
| 600 | 10²⁰ | −0.147 | −314 | −351 | −335 | −315 | −341 | 2.13×10¹⁵ |
| 600 | 3×10²⁰ | −0.086 | −218 | −261 | −243 | −219 | −245 | 6.07×10¹⁵ |
| 600 | 10²¹ | −0.004 | −112 | −181 | −156 | −113 | −136 | 1.70×10¹⁶ |
| 900 | 10¹⁷ | −0.773 | −933 | −1158 | −1123 | −938 | −960 | 1.72×10¹² |
| 900 | 3×10¹⁷ | −0.688 | −839 | −1064 | −1029 | −843 | −865 | 5.15×10¹² |
| 900 | 10¹⁸ | −0.595 | −735 | −960 | −925 | −739 | −761 | 1.72×10¹³ |
| 900 | 3×10¹⁸ | −0.510 | −640 | −866 | −830 | −644 | −667 | 5.14×10¹³ |
| 900 | 10¹⁹ | −0.416 | −536 | −762 | −727 | −541 | −563 | 1.71×10¹⁴ |
| 900 | 3×10¹⁹ | −0.330 | −442 | −668 | −633 | −446 | −468 | 5.12×10¹⁴ |
| 900 | 10²⁰ | −0.235 | −338 | −568 | −533 | −342 | −364 | 1.68×10¹⁵ |
| 900 | 3×10²⁰ | −0.144 | −242 | −483 | −450 | −247 | −268 | 4.86×10¹⁵ |
| 900 | 10²¹ | −0.028 | −134 | −413 | −386 | −141 | −160 | 1.42×10¹⁶ |

With four different tenths of the k-points left out of the fit, the mean S at 300 K and 10¹⁹ electrons per cm³ is −470.1, −470.1, −470.1 and −470.1.

### Limits

The error bar on a Seebeck coefficient from the bands alone is its largest change when a tenth of the k-points is left out of the fit. That covers the sampling alone, and not the functional or the model. Spin–orbit coupling is left out of S59, though heavy elements make up much of a band edge in the run that relaxed the cell, so that side's mass is uncertain. U − J is 5.3 eV on Np f, as fixed by matching HSE06's gap in this compound. The moments were started opposed, as in the lowest of the calculated orders, and the cell ended with 9.0 μB. That state is kept at every temperature. That parts the two spins' edges by 4 meV for holes and 445 meV for electrons. Once heat disorders the moments both spins would count alike, which can double a band's effective density of states and add up to (k/e) ln 2 to the size of its Seebeck coefficient. Spin–orbit coupling is left out, though it's strong in the open f shell of Np. So the moments are of spin alone, and wherever f states carry the current these values may be off by far more than their error bars. Any open shell's filling is the one in which the run settled, and wasn't compared with others. No power factor is given. Moments that heat has disordered would scatter the carriers and change their bands, which this calculation leaves out. The holes are so heavy that they may hop, and the Seebeck coefficient of a band then doesn't apply. The electrons are so heavy that they may hop, and the Seebeck coefficient of a band then doesn't apply. The bands are taken as rigid, and as they are at 0 K. Whether the crystal can be doped so far, or survives these temperatures, isn't decided here.
